# Simulated properties of MnV3Pd2F21, polymorph F1

The nominal charges in MnV3Pd2F21 are Mn +2, V +5, Pd +2 and F -1. A structure search gave the polymorphs and their orderings their names. “The learned potential” is the interatomic potential of that search. Our DFT code, like VASP, is a plane-wave DFT code. r²SCAN+EpsX is a hybrid whose share of exact exchange is set by the crystal's calculated ε∞. These logs supplement a report on the compound, whose other calculations supply the inputs that aren't derived here.

F1-2, an ordering of polymorph F1, as relaxed in r²SCAN+rVV10 with no U, in fractional coordinates:
P-1; a 7.147, b 7.227, c 14.862, α 90.2, β 92.5, γ 96.6
Mn 1d 0.500 0.000 0.000
Mn 1c 0.000 0.500 0.000
V 2i 0.032 0.257 0.223
V 2i 0.598 0.916 0.247
V 1e 0.500 0.500 0.000
V 1h 0.500 0.500 0.500
Pd 1b 0.000 0.000 0.500
Pd 1a 0.000 0.000 0.000
Pd 1f 0.500 0.000 0.500
Pd 1g 0.000 0.500 0.500
F 2i 0.552 0.280 0.737
F 2i 0.275 0.097 0.651
F 2i 0.474 0.958 0.137
F 2i 0.467 0.078 0.293
F 2i 0.260 0.555 0.040
F 2i 0.076 0.759 0.543
F 2i 0.426 0.735 0.463
F 2i 0.261 0.903 0.974
F 2i 0.416 0.240 0.012
F 2i 0.746 0.936 0.546
F 2i 0.569 0.589 0.607
F 2i 0.414 0.494 0.889
F 2i 0.928 0.921 0.862
F 2i 0.949 0.720 0.045
F 2i 0.027 0.571 0.706
F 2i 0.073 0.097 0.304
F 2i 0.748 0.570 0.459
F 2i 0.051 0.614 0.876
F 2i 0.773 0.152 0.221
F 2i 0.235 0.180 0.813
F 2i 0.742 0.644 0.786
Mn has 6 F at 1.80–2.07 Å; V has 6 F at 1.70–2.05 Å; Pd has 4 or 6 F at 1.96–2.15 Å.
By those neighbours, no two Mn share an anion; the V polyhedra share corners with one another and form isolated groups; the Pd polyhedra share corners with one another and form isolated groups and sheets. All the bonds between cations and anions together form sheets.

A calculation below may use another cell or other axes, or relax the structure again.

## Magnetism of MnV3Pd2F21, polymorph F1

These runs look for the magnetic ground state. They fix a Hubbard U, try several fillings of the open shells, and go on to compare spin orders where there are any to compare.

Starting structure, polymorph F1 (state F1-2), as r²SCAN+rVV10 relaxed it
atoms  volume (Å³ an atom)
54     14.109

Our DFT code, linear response in r²SCAN+U, polymorph F1, in a first state, with U in = Mn 4.0 eV, Pd 4.0 eV, V 4.0 eV, cell repeated 1×1×1
Crystal: 54 atoms, lattice volume = 761.872 Å³
V (atom 42 and its equivalents): n₀ = 2.7830, χ₀ = -0.4704 eV⁻¹, χ = -0.1240 eV⁻¹, U = 5.939 eV
V (atom 44 and its equivalents): n₀ = 2.7968, χ₀ = -0.4672 eV⁻¹, χ = -0.1239 eV⁻¹, U = 5.929 eV
V (atom 46 and its equivalents): n₀ = 2.8323, χ₀ = -0.3097 eV⁻¹, χ = -0.1175 eV⁻¹, U = 5.279 eV
V (atom 47 and its equivalents): n₀ = 2.8305, χ₀ = -0.3121 eV⁻¹, χ = -0.1194 eV⁻¹, U = 5.172 eV
Mn (atom 48 and its equivalents): n₀ = 4.7989, χ₀ = -0.1413 eV⁻¹, χ = -0.0834 eV⁻¹, U = 4.910 eV
Mn (atom 49 and its equivalents): n₀ = 4.7981, χ₀ = -0.1444 eV⁻¹, χ = -0.0840 eV⁻¹, U = 4.978 eV
Pd (atom 50 and its equivalents): n₀ = 8.5144, χ₀ = -0.1238 eV⁻¹, χ = -0.0882 eV⁻¹, U = 3.243 eV
Pd (atom 51 and its equivalents): n₀ = 8.2407, χ₀ = -0.0825 eV⁻¹, χ = -0.0743 eV⁻¹, U = 1.324 eV
(the other sites' lines are left out, though they count in each element's mean)

Our DFT code, linear response in r²SCAN+U, polymorph F1, in the lowest state of the search below, with U in = Mn 4.94 eV, Pd 2.74 eV, V 5.7 eV, cell repeated 1×1×1
Crystal: 54 atoms, lattice volume = 761.872 Å³
V (atom 42 and its equivalents): n₀ = 2.7281, χ₀ = -0.4601 eV⁻¹, χ = -0.1234 eV⁻¹, U = 5.927 eV
V (atom 44 and its equivalents): n₀ = 2.7427, χ₀ = -0.4588 eV⁻¹, χ = -0.1233 eV⁻¹, U = 5.927 eV
V (atom 46 and its equivalents): n₀ = 2.7726, χ₀ = -0.2953 eV⁻¹, χ = -0.1155 eV⁻¹, U = 5.271 eV
V (atom 47 and its equivalents): n₀ = 2.7713, χ₀ = -0.2987 eV⁻¹, χ = -0.1174 eV⁻¹, U = 5.170 eV
Mn (atom 48 and its equivalents): n₀ = 4.7804, χ₀ = -0.1362 eV⁻¹, χ = -0.0814 eV⁻¹, U = 4.943 eV
Mn (atom 49 and its equivalents): n₀ = 4.7807, χ₀ = -0.1387 eV⁻¹, χ = -0.0819 eV⁻¹, U = 4.998 eV
Pd (atom 50 and its equivalents): n₀ = 8.5186, χ₀ = -0.1390 eV⁻¹, χ = -0.0948 eV⁻¹, U = 3.328 eV
Pd (atom 51 and its equivalents): n₀ = 8.2568, χ₀ = -0.0935 eV⁻¹, χ = -0.0814 eV⁻¹, U = 1.563 eV
(the other sites' lines are left out, though they count in each element's mean)

U by element, polymorph F1. The U used comes from the state before the last search, as the mean over that element's sites, and the last column is how far it moves when recalculated in that search's lowest state
element  U used (eV)  from             change (eV)
Mn       4.94         linear response  0.03
Pd       2.74         linear response  0.11
V        5.7          linear response  -0.01

Occupation-matrix control in r²SCAN+U, polymorph F1, V with 0 electrons on four of the cell's six V ions, over which the whole cell's energy is shared, while the others start as they last ended: 1 of 1 starts converged (the shell has 1 high-spin filling), and the lowest 1 are listed
start           above lowest (eV an ion)  gap (eV)  moments (μB)
↑ none, ↓ none  0.0000                    1.25      V |m| 0.01 to 0.80 Mn +3.31,+3.32 Pd |m| 0.00 to 1.45

Occupation-matrix control in r²SCAN+U, polymorph F1, V with 1 electrons on two of the cell's six V ions, over which the whole cell's energy is shared, while the others start as they last ended: 5 of 5 starts converged (the shell has 5 high-spin fillings), and the lowest 5 are listed
start            above lowest (eV an ion)  gap (eV)  moments (μB)
↑ xy, ↓ none     0.0000                    1.24      V |m| 0.01 to 0.80 Mn +3.31,+3.32 Pd |m| 0.00 to 1.45
↑ z2, ↓ none     0.0000                    1.24      V |m| 0.01 to 0.80 Mn +3.31,+3.32 Pd |m| 0.00 to 1.45
↑ yz, ↓ none     0.7878                    1.15      V |m| 0.01 to 0.77 Mn +3.31,+3.32 Pd |m| 0.00 to 1.45
↑ xz, ↓ none     0.8073                    1.19      V |m| 0.01 to 0.78 Mn +3.31,+3.32 Pd |m| 0.00 to 1.45
↑ x2-y2, ↓ none  1.8917                    0.74      V |m| 0.01 to 0.77 Mn +3.34,+3.34 Pd |m| 0.00 to 1.45

Occupation-matrix control in r²SCAN+U, polymorph F1, Mn with 4 electrons: 9 of 9 starts converged (the shell has 5 high-spin fillings), and the lowest 9 are listed
start                     above lowest (eV an ion)  gap (eV)  moments (μB)
↑ xz yz x2-y2 xy, ↓ none  0.0000                    1.24      V |m| 0.01 to 0.80 Mn +3.31,+3.32 Pd |m| 0.00 to 1.45
↑ z2 xz yz xy, ↓ none     0.0000                    1.25      V |m| 0.01 to 0.80 Mn +3.31,+3.32 Pd |m| 0.00 to 1.45
↑ z2 xz yz x2-y2, ↓ none  0.0000                    1.24      V |m| 0.01 to 0.80 Mn +3.31,+3.32 Pd |m| 0.00 to 1.45
↑ z2 yz x2-y2 xy, ↓ none  0.0000                    1.24      V |m| 0.01 to 0.80 Mn +3.31,+3.32 Pd |m| 0.00 to 1.45
↑ z2 xz x2-y2 xy, ↓ none  0.0001                    1.24      V |m| 0.01 to 0.80 Mn +3.31,+3.32 Pd |m| 0.00 to 1.45
↑ xz yz xy, ↓ xz          1.2624                    1.30      V |m| 0.00 to 0.80 Mn +1.63,+1.64 Pd |m| 0.00 to 1.47
↑ xz yz xy, ↓ xy          1.6361                    1.29      V |m| 0.00 to 0.79 Mn +1.65,+1.65 Pd |m| 0.00 to 1.47
↑ xz xy, ↓ xz xy          1.7293                    1.30      V |m| 0.00 to 0.80 Mn +0.02,+0.02 Pd |m| 0.00 to 1.45
↑ xz yz, ↓ xz yz          1.7337                    1.30      V |m| 0.00 to 0.80 Mn +0.02,+0.02 Pd |m| 0.00 to 1.45

Occupation-matrix control in r²SCAN+U, polymorph F1, Pd with 8 electrons: 12 of 12 starts converged (the shell has 10 high-spin fillings), and the lowest 10 are listed
start                               above lowest (eV an ion)  gap (eV)  moments (μB)
↑ z2 xz yz x2-y2 xy, ↓ z2 x2-y2 xy  0.0000                    1.24      V |m| 0.01 to 0.80 Mn +3.31,+3.32 Pd |m| 0.00 to 1.45
↑ z2 xz yz x2-y2 xy, ↓ z2 yz x2-y2  0.0000                    1.25      V |m| 0.01 to 0.80 Mn +3.31,+3.32 Pd |m| 0.00 to 1.45
↑ z2 xz yz x2-y2 xy, ↓ z2 xz x2-y2  0.0000                    1.24      V |m| 0.01 to 0.80 Mn +3.31,+3.32 Pd |m| 0.00 to 1.45
↑ z2 xz yz xy, ↓ z2 xz yz xy        0.1433                    1.20      V |m| 0.00 to 0.80 Mn +3.30,+3.33 Pd |m| 0.00 to 0.02
↑ xz yz x2-y2 xy, ↓ xz yz x2-y2 xy  0.2320                    0.33      V |m| 0.01 to 0.80 Mn +3.31,+3.32 Pd |m| 0.00 to 1.45
↑ z2 xz yz x2-y2 xy, ↓ z2 yz xy     0.2358                    0.21      V |m| 0.01 to 0.81 Mn +3.31,+3.32 Pd |m| 0.00 to 1.45
↑ z2 xz yz x2-y2 xy, ↓ yz x2-y2 xy  0.2373                    0.33      V |m| 0.01 to 0.80 Mn +3.31,+3.32 Pd |m| 0.00 to 1.45
↑ z2 xz yz x2-y2 xy, ↓ xz x2-y2 xy  0.4334                    0.00      V |m| 0.01 to 0.80 Mn +3.31,+3.32 Pd |m| 0.02 to 1.45
↑ z2 xz yz x2-y2 xy, ↓ z2 xz xy     0.4346                    0.00      V |m| 0.01 to 0.80 Mn +3.31,+3.32 Pd |m| 0.02 to 1.45
↑ z2 xz yz x2-y2 xy, ↓ z2 xz yz     0.4710                    0.07      V |m| 0.02 to 0.82 Mn +3.31,+3.32 Pd |m| 0.04 to 1.45

U-ramping in r²SCAN+U, polymorph F1
share of U  E (eV)        gap (eV)
0           -87280.87167  0.305
0.1         -87276.9206   0.414
0.2         -87273.00796  0.486
0.4         -87265.28607  0.646
0.6         -87257.69191  0.834
0.8         -87250.22018  1.039
1           -87242.86968  1.244

The routes to the ground state at that U, polymorph F1. Each is named for its start, which the run is free to leave. The fillings tried have the nominal charge's count of electrons, or one within an electron of it. Where none of them beat the state that the search began with, an element's lowest filling is that state's
route                          E (eV)        gap (eV)  moments (μB)
lowest of all                  -87242.86971  1.243     V +0.02,+0.02,+0.01,+0.01,+0.80,+0.79 Mn +3.31,+3.32 Pd +0.00,+1.45,+0.00,+0.00
each element's lowest filling  -87242.86969  1.241     V +0.02,+0.02,+0.01,+0.01,+0.80,+0.79 Mn +3.31,+3.32 Pd +0.00,+1.45,+0.00,+0.00
Our code's search              -87242.8697   1.244     V +0.02,+0.02,+0.01,+0.01,+0.80,+0.79 Mn +3.31,+3.32 Pd +0.00,+1.45,+0.00,+0.00
U-ramping                      -87242.86968  1.244     V +0.02,+0.02,+0.01,+0.01,+0.80,+0.79 Mn +3.31,+3.32 Pd +0.00,+1.45,+0.00,+0.00

Unlike fillings after relaxation of the cell and atoms in r²SCAN+U+D4, polymorph F1. The spin orders are calculated on filling 1
state      atoms  volume (Å³ an atom)  space group  E (eV)        gap (eV)  moments (μB)
filling 1  54     14.693               P-1          -87245.45555  1.155     V +0.02,+0.02,+0.01,+0.01,+0.81,+0.80 Mn +3.34,+3.35 Pd +0.00,+1.46,+0.00,+0.00
filling 2  54     14.681               P-1          -87244.87201  0.897     V +0.01,+0.01,+0.01,+0.01,+0.81,+0.80 Mn +3.36,+3.33 Pd +0.00,-0.01,+0.00,+0.00
filling 3  54     14.632               P-1          -87244.9167   0.839     V +0.02,+0.02,+0.01,+0.01,+0.81,+0.81 Mn +3.34,+3.36 Pd +0.02,+1.46,+0.00,+1.40

The same in HSE06+D4, polymorph F1
state      E (eV)        gap (eV)  moments (μB)
filling 1  -87123.39261  1.524     V +0.01,+0.01,+0.00,+0.00,+0.77,+0.76 Mn +3.27,+3.28 Pd +0.00,+1.46,+0.00,+0.00
filling 3  -87122.53041  1.177     V +0.01,+0.01,+0.00,+0.00,+0.77,+0.77 Mn +3.27,+3.28 Pd +0.02,+1.47,+0.00,+1.40
filling 2  -87122.93443  1.483     V +0.01,+0.01,+0.00,+0.00,+0.77,+0.76 Mn +3.28,+3.26 Pd +0.00,-0.00,+0.00,+0.00

The primitive cell to which the supercells and wavevectors below refer, and its spins, polymorph F1
a =   7.2257   0.0045  -0.0117  (Å; length 7.226)
b =  -0.8102   7.2406  -0.0070  (Å; length 7.286)
c =  -0.7178  -0.1232  15.1651  (Å; length 15.183)
element  fractional position   moment (μB)
V        0.5005 0.5002 0.9999  +0.81
V        0.5003 0.5002 0.5000  +0.80
Mn       0.5004 0.0002 0.9998  +3.34
Mn       0.0006 0.5003 0.9999  +3.35
Pd       0.0004 0.0004 0.9999  +1.46

Collinear spin orders in r²SCAN+U, polymorph F1: the lowest 14 of 37, each against parallel spins in its own supercell (rows of the matrix on the primitive cell)
supercell    spins       above parallel (meV a primitive cell)  gap (eV)
100/010/002  uuuuuuduuu  0.009                                  1.17
100/010/001  uduuu       0.016                                  1.17
100/011/002  uuuuuuduuu  0.177                                  1.15
101/010/002  uuuuuuduuu  0.327                                  1.17
101/011/002  uuuuuuduuu  0.491                                  1.15
100/010/001  udddd       4.184                                  1.20
100/010/001  uuddd       4.189                                  1.20
101/010/002  uuuuduuddu  4.944                                  1.23
100/020/001  ududdduduu  9.193                                  1.18
100/020/001  uduudduddu  9.786                                  1.16
101/010/002  uuududdduu  9.865                                  1.12
101/011/002  uuuduuuduu  11.954                                 1.16
100/020/001  uuududdduu  11.984                                 1.11
100/020/001  uuududdudd  11.994                                 1.12

The order that is called the lowest from here on, polymorph F1
uuuuu in 100/010/001

Our DFT code, HSE06, polymorph F1, the lowest order, run in supercell 100/010/001
Crystal: 54 atoms, lattice volume = 793.403 Å³
Magnetization: 12.0000 μB (243.0000 up, 231.0000 down)
Absolute magnetization: 12.6772 μB (∫|ρ↑−ρ↓|, with the PAW one-centre terms)
E sigma→0 (E₀):  -87118.638784 eV

Our DFT code, HSE06, polymorph F1, a rival (uduuu in 100/010/001), run in supercell 100/010/001
Crystal: 54 atoms, lattice volume = 793.403 Å³
Magnetization: 10.0000 μB (242.0000 up, 232.0000 down)
Absolute magnetization: 12.6762 μB (∫|ρ↑−ρ↓|, with the PAW one-centre terms)
E sigma→0 (E₀):  -87118.638783 eV

That rival above the lowest order, polymorph F1. It is the closest among the orders that fit one supercell with the lowest, kept their moments before the hybrid and differ from it in the fitted pairs' alignments. The hybrid's difference is rounded to a hundredth of a meV
functional  meV a primitive cell
r²SCAN+U    0.016
HSE06       0.000
other orders that lie below that rival in r²SCAN+U and weren't run in HSE06: 1, the nearest within 0.009 meV of the lowest

The lowest order after its own relaxation in r²SCAN+U+D4, polymorph F1
state         atoms  volume (Å³ an atom)  space group  E (eV)        gap (eV)  moments (μB)
lowest order  54     14.693               P-1          -87245.45555  1.155     V +0.02,+0.02,+0.01,+0.01,+0.81,+0.80 Mn +3.34,+3.35 Pd +0.00,+1.46,+0.00,+0.00



Our DFT code, the lowest of the runs with spin–orbit coupling, polymorph F1. Fully relativistic potentials give this energy a zero of its own.
r²SCAN+U gives a shell that isn't half full too little orbital moment, in an f shell by several times, so its orbital and total moments here are unreliable
Magnetization: |M| = 11.9852 μB,  M = (+3.0567, +5.1252, -10.3940) μB
E sigma→0 (E₀):  -87204.722964 eV
--- Hubbard shell moments (per corrected site; Tr N in electrons; μ in μ_B) ---
  shell 0 (V): Tr N=2.7256  μ_S=(+0.0059, +0.0098, -0.0200)  μ_L=(+0.0004, +0.0006, -0.0003)  μ=(+0.0063, +0.0104, -0.0203)
  shell 1 (V): Tr N=2.7257  μ_S=(+0.0059, +0.0098, -0.0200)  μ_L=(+0.0004, +0.0006, -0.0003)  μ=(+0.0063, +0.0104, -0.0203)
  shell 2 (V): Tr N=2.7400  μ_S=(+0.0027, +0.0045, -0.0092)  μ_L=(-0.0001, -0.0001, +0.0001)  μ=(+0.0026, +0.0045, -0.0091)
  shell 3 (V): Tr N=2.7399  μ_S=(+0.0027, +0.0045, -0.0092)  μ_L=(-0.0001, -0.0001, +0.0001)  μ=(+0.0026, +0.0045, -0.0091)
  shell 4 (V): Tr N=2.7623  μ_S=(+0.2773, +0.4645, -0.9419)  μ_L=(-0.0035, -0.0083, +0.0190)  μ=(+0.2738, +0.4561, -0.9229)
  (the other shells' lines are left out)

Our DFT code, high-frequency dielectric tensor by linear response in HSE06, polymorph F1, and the hybrid's share of exact exchange
  2.599   -0.022    0.012
 -0.022    2.583    0.051
  0.012    0.051    2.464
3 / trace = 3 / 7.645 = 0.392
Our DFT code warned that the k-mesh looks too coarse for this response.

On the structure relaxed in r2SCAN+EpsX+D4, polymorph F1 (54 atoms, P-1, 14.508 Å³ an atom). The gaps are between the points of a coarse k-mesh, and so are upper limits
method and order              E (eV)        gap (eV)  net moment (μB)  moments (μB)
r2SCAN+EpsX+D4, lowest order  -87227.73736  4.187     12.0             V +0.01,+0.01,+0.00,+0.00,+0.77,+0.76 Mn +3.27,+3.29 Pd +0.00,+1.54,+0.00,-0.00
HSE06+D4, lowest order        -87123.4477   1.837     12.0             V +0.01,+0.01,+0.01,+0.01,+0.75,+0.74 Mn +3.21,+3.22 Pd +0.00,+1.46,+0.00,+0.00

The lowest order's own cell after that relaxation, and its moments over 0.3 μB, polymorph F1
a =   7.2077   0.0256  -0.0342  (Å; length 7.208)
b =  -0.7870   7.2001   0.0310  (Å; length 7.243)
c =  -0.7638  -0.0504  15.0941  (Å; length 15.113)
element  fractional position   moment (μB)
V        0.5004 0.5003 0.9999  +0.77
V        0.5004 0.5002 0.5000  +0.76
Mn       0.5004 0.0003 0.9999  +3.27
Mn       0.0004 0.5003 0.9999  +3.29
Pd       0.0004 0.0003 0.9999  +1.54

### Limits

An order is the lowest only among the collinear ones that were tried, and on the one state of the open shells that they started from. Any temperature is for classical spins with fitted couplings. For an open f shell that isn't half filled, those leave out the shell's large anisotropy, and the temperature is no prediction.

## Charges and bonding of MnV3Pd2F21 in polymorph F1

Values are for ordering F1-2 (P-1) alone. It stands for 100% of this polymorph's weight at 300 K, which includes any orderings that have no DFT of their own.

Bader's analysis divides space at the surfaces across which the electron density has no gradient, so that each nucleus has a basin. The basins were found in the density of all electrons, rebuilt from the projector-augmented waves, with the weights of Yu and Trinkle in critic2. The smooth valence density was then added up in them, since a grid can't resolve the cusps at the nuclei.

The cell has 54 atoms, and these vectors in Å, which fix the axes x, y and z and all fractional coordinates: a₁ = (7.1469, -0.0092, 0.0103); a₂ = (-0.8151, 7.1807, -0.0091); a₃ = (-0.6642, -0.1204, 14.8469). The density is that of r²SCAN+rVV10 in VASP at 600 eV, on a 3×3×1 mesh of k-points, and is tabulated on a grid of 120×128×250 points. A Hubbard U − J of 2.5 eV on the d shell of V, 2.5 eV on the d shell of Mn and 2.5 eV on the d shell of Pd is added, as calculated in VASP for this composition, chosen within the range tried to match half of HSE06's gap, and the structure is kept as it was relaxed, without a U and with the relaxation's own spins. The spins are parallel, as in the relaxation, which need not be the lowest order.

```
       N       E                     dE             d eps       ncg     rms          rms(c)
DAV:   1    -0.450024426781E+03   -0.45002E+03   -0.18912E-04  8565   0.109E-01    0.194E-02
DAV:   2    -0.450024428023E+03   -0.12416E-05   -0.12291E-05  4935   0.360E-02    0.171E-02
DAV:   3    -0.450024430631E+03   -0.26080E-05   -0.78572E-06  4230   0.386E-02    0.122E-02
DAV:   4    -0.450024432838E+03   -0.22071E-05   -0.63109E-06  3900   0.259E-02    0.120E-02
DAV:   5    -0.450024434005E+03   -0.11674E-05   -0.38472E-06  3765   0.202E-02
   1 F= -.45002443E+03 E0= -.45002443E+03  d E =-.280850E-14  mag=    10.0000
```

This is critic2's table, with the atoms in order of atomic number. Volumes are in bohr³, each of 0.14818 Å³. The last column has the valence electrons in each basin, and the columns cp, ncp and mult, which label the sites, aren't used. Nor are Pop and Lap, the sums of the whole density and its Laplacian, which the cusps spoil.

```
* Integrated atomic properties
# Integrable properties 1 to 4
# Id   cp   ncp   Name  Z   mult     Volume            Pop             Lap          electrons
  1    1    1      F    9   --   1.33210064E+02  9.48776671E+00 -2.05853383E-01  7.47204003E+00
  2    2    2      F    9   --   1.02254828E+02  9.54348373E+00  1.81110358E-01  7.53668638E+00
  3    3    3      F    9   --   1.01437224E+02  9.67930413E+00 -1.12216520E+00  7.68020752E+00
  4    4    4      F    9   --   1.07412660E+02  9.63794608E+00 -1.08818483E+01  7.51646334E+00
  5    5    3      F    9   --   1.01437224E+02  9.67930413E+00 -1.12216520E+00  7.68020752E+00
  6    6    4      F    9   --   1.07412660E+02  9.63794608E+00 -1.08818483E+01  7.51646334E+00
  7    7    1      F    9   --   1.33210064E+02  9.48776671E+00 -2.05853383E-01  7.47204003E+00
  8    8    2      F    9   --   1.02254828E+02  9.54348373E+00  1.81110358E-01  7.53668638E+00
  9    9    5      F    9   --   9.37350684E+01  9.78000078E+00 -3.42378684E+00  7.69495042E+00
  10   10   6      F    9   --   9.45110511E+01  9.62546112E+00  1.19816071E+01  7.60106272E+00
  11   11   7      F    9   --   9.60693623E+01  9.70228336E+00 -4.76146291E+00  7.65442251E+00
  12   12   8      F    9   --   8.45413265E+01  9.61160419E+00  1.72634959E+01  7.65683575E+00
  13   13   8      F    9   --   8.45413265E+01  9.61160419E+00  1.72634959E+01  7.65683575E+00
  14   14   7      F    9   --   9.60693623E+01  9.70228336E+00 -4.76146291E+00  7.65442251E+00
  15   15   6      F    9   --   9.45110511E+01  9.62546112E+00  1.19816071E+01  7.60106272E+00
  16   16   5      F    9   --   9.37350684E+01  9.78000078E+00 -3.42378684E+00  7.69495042E+00
  17   17   9      F    9   --   8.96210945E+01  9.75065873E+00  9.18459192E-01  7.70105671E+00
  18   18   10     F    9   --   8.73054813E+01  9.53781365E+00 -1.55639367E+01  7.58152308E+00
  19   19   9      F    9   --   8.96210945E+01  9.75065873E+00  9.18459192E-01  7.70105671E+00
  20   20   10     F    9   --   8.73054813E+01  9.53781365E+00 -1.55639367E+01  7.58152308E+00
  21   21   11     F    9   --   1.17346446E+02  9.53135982E+00  7.69839026E-01  7.57629931E+00
  22   22   12     F    9   --   1.10460965E+02  9.52937955E+00 -2.32232273E+00  7.55710015E+00
  23   23   12     F    9   --   1.10460965E+02  9.52937955E+00 -2.32232273E+00  7.55710015E+00
  24   24   11     F    9   --   1.17346446E+02  9.53135982E+00  7.69839026E-01  7.57629931E+00
  25   25   13     F    9   --   9.80262865E+01  9.60268252E+00  1.28313790E+01  7.63473042E+00
  26   26   14     F    9   --   9.55243145E+01  9.66676254E+00 -1.78101693E+01  7.65352402E+00
  27   27   15     F    9   --   1.40912610E+02  9.47537372E+00 -3.73815754E+00  7.50110475E+00
  28   28   16     F    9   --   1.08275112E+02  9.47587746E+00 -2.23503640E+00  7.48354122E+00
  29   29   17     F    9   --   9.81630355E+01  9.72562524E+00 -1.54780100E+01  7.64455868E+00
  30   30   18     F    9   --   9.15721627E+01  9.69378596E+00 -2.71739349E-01  7.66634544E+00
  31   31   17     F    9   --   9.81630355E+01  9.72562524E+00 -1.54780100E+01  7.64455868E+00
  32   32   18     F    9   --   9.15721627E+01  9.69378596E+00 -2.71739348E-01  7.66634544E+00
  33   33   19     F    9   --   9.39865413E+01  9.65941667E+00 -3.80219562E-01  7.66871669E+00
  34   34   20     F    9   --   1.12221787E+02  9.56176768E+00 -7.02585435E-02  7.52022414E+00
  35   35   20     F    9   --   1.12221787E+02  9.56176768E+00 -7.02585435E-02  7.52022414E+00
  36   36   19     F    9   --   9.39865413E+01  9.65941667E+00 -3.80219562E-01  7.66871669E+00
  37   37   14     F    9   --   9.55243145E+01  9.66676254E+00 -1.78101693E+01  7.65352402E+00
  38   38   16     F    9   --   1.08275112E+02  9.47587746E+00 -2.23503648E+00  7.48354122E+00
  39   39   13     F    9   --   9.80262865E+01  9.60268252E+00  1.28313790E+01  7.63473042E+00
  40   40   15     F    9   --   1.40912610E+02  9.47537372E+00 -3.73815732E+00  7.50110475E+00
  41   41   21     F    9   --   1.07920883E+02  9.44647976E+00 -3.04883319E-01  7.47295909E+00
  42   42   21     F    9   --   1.07920883E+02  9.44647976E+00 -3.04883319E-01  7.47295909E+00
  43   43   22     V    23  --   3.95135381E+01  2.14683784E+01  3.30292665E-01  1.03416772E+01
  44   44   22     V    23  --   3.95135381E+01  2.14683784E+01  3.30292665E-01  1.03416772E+01
  45   45   23     V    23  --   3.99293269E+01  2.04534109E+01 -1.20449132E+00  1.03559834E+01
  46   46   23     V    23  --   3.99293269E+01  2.04534109E+01 -1.20449132E+00  1.03559834E+01
  47   47   24     V    23  --   4.40391657E+01  3.20675593E+01  1.41864401E+01  1.05309248E+01
  48   48   25     V    23  --   4.41239514E+01  3.20741873E+01  4.17140628E+00  1.05375301E+01
  49   49   26     Mn   25  --   4.97762911E+01  3.86567691E+01 -4.55414731E+00  1.29143784E+01
  50   50   27     Mn   25  --   4.95735685E+01  3.86535520E+01  8.41564231E+00  1.29111783E+01
  51   51   28     Pd   46  --   1.21934304E+02  2.15030940E+02  3.77359457E+00  1.67488795E+01
  52   52   29     Pd   46  --   9.33560867E+01  2.14802770E+02 -2.77764048E+01  1.65240402E+01
  53   53   30     Pd   46  --   1.11809384E+02  2.15013718E+02  4.97480685E+01  1.67317562E+01
  54   54   31     Pd   46  --   1.38851636E+02  2.15039134E+02  2.30317168E+01  1.67572888E+01
------------------------------------------------------------------------------------------------
  Sum                            5.14136672E+03  1.48863188E+03 -5.31603206E-10  4.74000003E+02
```

critic2 took 10.7 s, reading the grids included, with 16 threads (AMD EPYC).

The basins hold 474.000 of the cell's 474 valence electrons, and fill 761.87 of its 761.87 Å³. An atom's charge is the valence count that the calculation gives it, less the electrons N in its basin. Its radius is that of a sphere of the basin's volume.

The moments are sums of VASP's spin density in soft-edged spheres round the atoms, as large as can be without overlapping (radii V 0.77 Å, Mn 0.82 Å, Pd 0.89 Å). They miss the spin between the spheres, so they can lie below VASP's projected moments.

| Site | Atoms | Fractional position | Valence | N | Charge (e) | Volume (Å³) | Radius (Å) | Moment in a sphere (μB) |
| --- | --- | --- | --- | --- | --- | --- | --- | --- |
| Mn1 | 1 | 0.500 0.000 0.000 | 15 | 12.914 | +2.086 | 7.38 | 1.21 | +3.27 |
| Mn2 | 1 | 0.000 0.500 0.000 | 15 | 12.911 | +2.089 | 7.35 | 1.21 | +3.27 |
| V1 | 2 | 0.032 0.257 0.223 | 13 | 10.342 | +2.658 | 5.86 | 1.12 | +0.02, +0.02 |
| V2 | 2 | 0.598 0.916 0.247 | 13 | 10.356 | +2.644 | 5.92 | 1.12 | +0.01, +0.01 |
| V3 | 1 | 0.500 0.500 0.000 | 13 | 10.531 | +2.469 | 6.53 | 1.16 | +0.77 |
| V4 | 1 | 0.500 0.500 0.500 | 13 | 10.537 | +2.463 | 6.54 | 1.16 | -0.75 |
| Pd1 | 1 | 0.000 0.000 0.500 | 18 | 16.749 | +1.251 | 18.07 | 1.63 | 0.00 |
| Pd2 | 1 | 0.000 0.000 0.000 | 18 | 16.524 | +1.476 | 13.83 | 1.49 | +1.39 |
| Pd3 | 1 | 0.500 0.000 0.500 | 18 | 16.732 | +1.268 | 16.57 | 1.58 | 0.00 |
| Pd4 | 1 | 0.000 0.500 0.500 | 18 | 16.757 | +1.243 | 20.58 | 1.70 | 0.00 |
| F1 | 2 | 0.552 0.280 0.737 | 7 | 7.472 | -0.472 | 19.74 | 1.68 | 0.00, 0.00 |
| F2 | 2 | 0.275 0.097 0.651 | 7 | 7.537 | -0.537 | 15.15 | 1.54 | 0.00, 0.00 |
| F3 | 2 | 0.474 0.959 0.137 | 7 | 7.680 | -0.680 | 15.03 | 1.53 | +0.03, +0.03 |
| F4 | 2 | 0.467 0.078 0.293 | 7 | 7.516 | -0.516 | 15.92 | 1.56 | 0.00, 0.00 |
| F5 | 2 | 0.260 0.555 0.040 | 7 | 7.695 | -0.695 | 13.89 | 1.49 | +0.03, +0.03 |
| F6 | 2 | 0.076 0.759 0.543 | 7 | 7.601 | -0.601 | 14.01 | 1.50 | 0.00, 0.00 |
| F7 | 2 | 0.426 0.735 0.463 | 7 | 7.654 | -0.654 | 14.24 | 1.50 | -0.01, -0.01 |
| F8 | 2 | 0.261 0.903 0.974 | 7 | 7.657 | -0.657 | 12.53 | 1.44 | +0.06, +0.06 |
| F9 | 2 | 0.416 0.240 0.012 | 7 | 7.701 | -0.701 | 13.28 | 1.47 | +0.03, +0.03 |
| F10 | 2 | 0.746 0.936 0.546 | 7 | 7.582 | -0.582 | 12.94 | 1.46 | 0.00, 0.00 |
| F11 | 2 | 0.569 0.589 0.607 | 7 | 7.576 | -0.576 | 17.39 | 1.61 | +0.04, +0.04 |
| F12 | 2 | 0.414 0.494 0.889 | 7 | 7.557 | -0.557 | 16.37 | 1.58 | -0.04, -0.04 |
| F13 | 2 | 0.928 0.921 0.862 | 7 | 7.635 | -0.635 | 14.53 | 1.51 | +0.04, +0.04 |
| F14 | 2 | 0.949 0.720 0.045 | 7 | 7.654 | -0.654 | 14.16 | 1.50 | +0.06, +0.06 |
| F15 | 2 | 0.027 0.571 0.706 | 7 | 7.501 | -0.501 | 20.88 | 1.71 | 0.00, 0.00 |
| F16 | 2 | 0.073 0.097 0.304 | 7 | 7.484 | -0.484 | 16.04 | 1.56 | 0.00, 0.00 |
| F17 | 2 | 0.748 0.570 0.459 | 7 | 7.645 | -0.645 | 14.55 | 1.51 | 0.00, 0.00 |
| F18 | 2 | 0.051 0.614 0.876 | 7 | 7.666 | -0.666 | 13.57 | 1.48 | +0.02, +0.02 |
| F19 | 2 | 0.773 0.152 0.221 | 7 | 7.669 | -0.669 | 13.93 | 1.49 | 0.00, 0.00 |
| F20 | 2 | 0.235 0.180 0.813 | 7 | 7.520 | -0.520 | 16.63 | 1.58 | 0.00, 0.00 |
| F21 | 2 | 0.742 0.644 0.786 | 7 | 7.473 | -0.473 | 15.99 | 1.56 | 0.00, 0.00 |

For an error bar the charges were found again in r²SCAN+U with lighter settings: 500 eV, a 2×2×1 mesh, a grid of 100×100×216 points and no rVV10.

```
* Integrated atomic properties
# Integrable properties 1 to 4
# Id   cp   ncp   Name  Z   mult     Volume            Pop             Lap          electrons
  1    1    1      F    9   --   1.30780015E+02  9.61907333E+00  1.98327304E-01  7.46750111E+00
  2    2    2      F    9   --   1.02249849E+02  9.45367330E+00  1.01385553E+00  7.53427381E+00
  3    3    3      F    9   --   1.01832169E+02  9.62478287E+00 -8.83914355E+00  7.68144795E+00
  4    4    4      F    9   --   1.07000080E+02  9.54224364E+00 -2.36529978E+01  7.51275186E+00
  5    5    3      F    9   --   1.01832169E+02  9.62478287E+00 -8.83914355E+00  7.68144795E+00
  6    6    4      F    9   --   1.07000080E+02  9.54224364E+00 -2.36529980E+01  7.51275186E+00
  7    7    1      F    9   --   1.30780015E+02  9.61907333E+00  1.98327304E-01  7.46750111E+00
  8    8    2      F    9   --   1.02249849E+02  9.45367330E+00  1.01385553E+00  7.53427381E+00
  9    9    5      F    9   --   9.37366420E+01  9.63992009E+00  1.00186564E+01  7.69523565E+00
  10   10   6      F    9   --   9.36768386E+01  9.57786583E+00  3.77860569E+00  7.59816034E+00
  11   11   7      F    9   --   9.55083097E+01  9.58217603E+00 -4.76027818E+01  7.65190623E+00
  12   12   8      F    9   --   8.43725762E+01  9.62763940E+00 -5.17190737E+01  7.65594579E+00
  13   13   8      F    9   --   8.43725762E+01  9.62763940E+00 -5.17190737E+01  7.65594579E+00
  14   14   7      F    9   --   9.55083097E+01  9.58217603E+00 -4.76027818E+01  7.65190623E+00
  15   15   6      F    9   --   9.36768386E+01  9.57786583E+00  3.77860569E+00  7.59816034E+00
  16   16   5      F    9   --   9.37366420E+01  9.63992009E+00  1.00186564E+01  7.69523565E+00
  17   17   9      F    9   --   8.94187807E+01  9.67090974E+00  5.77643616E+00  7.69788453E+00
  18   18   10     F    9   --   8.77134307E+01  9.52619311E+00  1.93166062E+01  7.58354081E+00
  19   19   9      F    9   --   8.94187807E+01  9.67090974E+00  5.77643616E+00  7.69788453E+00
  20   20   10     F    9   --   8.77134307E+01  9.52619311E+00  1.93166062E+01  7.58354081E+00
  21   21   11     F    9   --   1.17407982E+02  9.97495903E+00  2.65718427E-01  7.57474647E+00
  22   22   12     F    9   --   1.10599710E+02  9.49120727E+00 -4.12444490E+00  7.55614554E+00
  23   23   12     F    9   --   1.10599710E+02  9.49120727E+00 -4.12444490E+00  7.55614554E+00
  24   24   11     F    9   --   1.17407982E+02  9.97495903E+00  2.65718427E-01  7.57474647E+00
  25   25   13     F    9   --   9.85186416E+01  9.67533946E+00 -2.53915637E+01  7.63517729E+00
  26   26   14     F    9   --   9.53614019E+01  9.82016132E+00  1.70448303E+01  7.65150537E+00
  27   27   15     F    9   --   1.37548207E+02  9.45908450E+00 -1.09786594E+01  7.49772061E+00
  28   28   16     F    9   --   1.06060530E+02  9.41374238E+00 -1.55254747E+01  7.48057168E+00
  29   29   17     F    9   --   9.87525726E+01  9.73980362E+00  3.42322688E+01  7.64584574E+00
  30   30   18     F    9   --   9.13839776E+01  9.64066372E+00  2.61754002E+00  7.66566353E+00
  31   31   17     F    9   --   9.87525726E+01  9.73980362E+00  3.42322688E+01  7.64584574E+00
  32   32   18     F    9   --   9.13839776E+01  9.64066372E+00  2.61754002E+00  7.66566353E+00
  33   33   19     F    9   --   9.37181276E+01  9.62432832E+00 -1.49816725E-01  7.66824171E+00
  34   34   20     F    9   --   1.11116183E+02  9.46677154E+00  6.03969937E-01  7.51622274E+00
  35   35   20     F    9   --   1.11116183E+02  9.46677154E+00  6.03969937E-01  7.51622274E+00
  36   36   19     F    9   --   9.37181276E+01  9.62432832E+00 -1.49816725E-01  7.66824171E+00
  37   37   14     F    9   --   9.53614019E+01  9.82016132E+00  1.70448303E+01  7.65150537E+00
  38   38   16     F    9   --   1.06060530E+02  9.41374238E+00 -1.55254746E+01  7.48057168E+00
  39   39   13     F    9   --   9.85186416E+01  9.67533946E+00 -2.53915637E+01  7.63517729E+00
  40   40   15     F    9   --   1.37548207E+02  9.45908450E+00 -1.09786593E+01  7.49772061E+00
  41   41   21     F    9   --   1.08022509E+02  9.46301013E+00 -3.29686143E-01  7.46975784E+00
  42   42   21     F    9   --   1.08022509E+02  9.46301013E+00 -3.29686143E-01  7.46975784E+00
  43   43   22     V    23  --   3.96136319E+01  2.04355638E+01 -1.85287010E-01  1.03528785E+01
  44   44   22     V    23  --   3.96136319E+01  2.04355638E+01 -1.85287011E-01  1.03528785E+01
  45   45   23     V    23  --   4.00792442E+01  1.93238604E+01  2.84822179E+00  1.03678895E+01
  46   46   23     V    23  --   4.00792442E+01  1.93238604E+01  2.84822179E+00  1.03678895E+01
  47   47   24     V    23  --   4.41009844E+01  4.20076036E+01 -1.64304707E+00  1.05382975E+01
  48   48   25     V    23  --   4.41606328E+01  4.20156564E+01 -1.64631715E+01  1.05443030E+01
  49   49   26     Mn   25  --   4.98816312E+01  5.19671232E+01 -3.08556015E+00  1.29186063E+01
  50   50   27     Mn   25  --   4.96378762E+01  5.19638754E+01  3.92085856E+00  1.29151030E+01
  51   51   28     Pd   46  --   1.21604988E+02  3.49084497E+02 -4.05990040E+01  1.67495301E+01
  52   52   29     Pd   46  --   9.30826914E+01  3.48846006E+02  1.22590650E+02  1.65178664E+01
  53   53   30     Pd   46  --   1.11705481E+02  3.49066957E+02  1.24739708E+02  1.67320034E+01
  54   54   31     Pd   46  --   1.38594507E+02  3.49093144E+02 -7.80330202E+00  1.67590425E+01
  55    --   --    ??   --  --   1.57114459E+00  3.72744356E-04  1.67056295E-02  3.70945771E-04
  56    --   --    ??   --  --   1.57114459E+00  3.72744356E-04  1.67056295E-02  3.70945771E-04
  57    --   --    ??   --  --   1.10113604E+00  2.70308951E-04 -1.04326799E-02  2.69307830E-04
  58    --   --    ??   --  --   1.10113604E+00  2.70308951E-04 -1.04326799E-02  2.69307830E-04
  59    --   --    ??   --  --   2.98090100E+00  4.00814285E-04  2.77102119E-03  3.97080592E-04
  60    --   --    ??   --  --   2.98090100E+00  4.00814285E-04  2.77102119E-03  3.97080592E-04
  61    --   --    ??   --  --   1.62249133E+00  2.45838175E-04 -3.65546702E-02  2.42853166E-04
  62    --   --    ??   --  --   1.62249133E+00  2.45838175E-04 -3.65546702E-02  2.42853166E-04
  63    --   --    ??   --  --   2.55188274E+00  3.34277766E-04 -1.71622786E-02  3.31544900E-04
  64    --   --    ??   --  --   2.55188274E+00  3.34277766E-04 -1.71622786E-02  3.31544900E-04
------------------------------------------------------------------------------------------------
  Sum                            5.14136672E+03  2.06683406E+03 -1.36723655E-09  4.74000005E+02
```

critic2 took 8.7 s, reading the grids included, with 16 threads (Intel(R) Xeon(R) Processor).

Then they were found with those settings in the hybrid HSE06, with no U.

```
       N       E                     dE             d eps       ncg     rms          rms(c)
DAV:   1    -0.388819288965E+03   -0.38882E+03   -0.61631E+00  7816   0.220E+01    0.409E+00
DAV:   2    -0.388839846372E+03   -0.20557E-01   -0.66029E-01  8304   0.676E+00    0.208E+00
DAV:   3    -0.388835886648E+03    0.39597E-02   -0.11471E-01  8576   0.274E+00    0.196E+00
DAV:   4    -0.388829472420E+03    0.64142E-02   -0.26394E-02  7800   0.130E+00    0.143E+00
DAV:   5    -0.388828640216E+03    0.83220E-03   -0.86551E-03  5472   0.614E-01    0.109E+00
DAV:   6    -0.388828115643E+03    0.52457E-03   -0.25724E-03  3352   0.542E-01    0.818E-01
DAV:   7    -0.388827915621E+03    0.20002E-03   -0.12858E-03  2840   0.399E-01    0.613E-01
DAV:   8    -0.388827895756E+03    0.19865E-04   -0.10807E-03  2768   0.375E-01    0.461E-01
DAV:   9    -0.388827949594E+03   -0.53838E-04   -0.97081E-04  2712   0.344E-01    0.347E-01
DAV:  10    -0.388828037398E+03   -0.87804E-04   -0.81688E-04  2680   0.340E-01    0.263E-01
DAV:  11    -0.388828128167E+03   -0.90769E-04   -0.71451E-04  2656   0.305E-01    0.200E-01
DAV:  12    -0.388828216153E+03   -0.87987E-04   -0.63964E-04  2656   0.295E-01    0.152E-01
DAV:  13    -0.388828290208E+03   -0.74055E-04   -0.51646E-04  2624   0.261E-01    0.117E-01
DAV:  14    -0.388828353515E+03   -0.63307E-04   -0.44086E-04  2600   0.251E-01
   1 F= -.38882835E+03 E0= -.38882835E+03  d E =-.856930E-16  mag=    12.0000
```

```
* Integrated atomic properties
# Integrable properties 1 to 4
# Id   cp   ncp   Name  Z   mult     Volume            Pop             Lap          electrons
  1    1    1      F    9   --   1.31051878E+02  9.62156895E+00  1.97550410E-01  7.47072185E+00
  2    2    2      F    9   --   1.02160861E+02  9.45697802E+00  5.12603126E-01  7.53790442E+00
  3    3    3      F    9   --   1.01817932E+02  9.63142972E+00 -8.97302366E+00  7.68840159E+00
  4    4    4      F    9   --   1.06875551E+02  9.54617416E+00 -2.49486438E+01  7.51702111E+00
  5    5    3      F    9   --   1.01817962E+02  9.63143021E+00 -8.97301116E+00  7.68840237E+00
  6    6    4      F    9   --   1.06875460E+02  9.54617421E+00 -2.49489504E+01  7.51702132E+00
  7    7    1      F    9   --   1.31051724E+02  9.62156807E+00  1.97555831E-01  7.47072003E+00
  8    8    2      F    9   --   1.02160818E+02  9.45697699E+00  5.12630695E-01  7.53790403E+00
  9    9    5      F    9   --   9.37169931E+01  9.64359436E+00  9.48440465E+00  7.69905867E+00
  10   10   6      F    9   --   9.34137213E+01  9.58524847E+00  3.20537270E+00  7.60529741E+00
  11   11   7      F    9   --   9.53384870E+01  9.58808682E+00 -4.58710084E+01  7.65730504E+00
  12   12   8      F    9   --   8.42423959E+01  9.63099805E+00 -5.25560789E+01  7.65938680E+00
  13   13   8      F    9   --   8.42424226E+01  9.63099829E+00 -5.25563365E+01  7.65938701E+00
  14   14   7      F    9   --   9.53384273E+01  9.58808706E+00 -4.58710280E+01  7.65730490E+00
  15   15   6      F    9   --   9.34136749E+01  9.58524975E+00  3.20529499E+00  7.60529729E+00
  16   16   5      F    9   --   9.37169966E+01  9.64359467E+00  9.48447604E+00  7.69905841E+00
  17   17   9      F    9   --   8.93271943E+01  9.67440615E+00  5.58259092E+00  7.70132863E+00
  18   18   10     F    9   --   8.75114810E+01  9.53457655E+00  1.72996149E+01  7.59114671E+00
  19   19   9      F    9   --   8.93271965E+01  9.67440642E+00  5.58266220E+00  7.70132873E+00
  20   20   10     F    9   --   8.75114870E+01  9.53457651E+00  1.72995161E+01  7.59114714E+00
  21   21   11     F    9   --   1.17613075E+02  9.98282643E+00  7.75689888E-02  7.58230480E+00
  22   22   12     F    9   --   1.10827077E+02  9.49843095E+00 -3.98851037E+00  7.56263652E+00
  23   23   12     F    9   --   1.10827113E+02  9.49843124E+00 -3.98852479E+00  7.56263675E+00
  24   24   11     F    9   --   1.17613077E+02  9.98282648E+00  7.75498890E-02  7.58230508E+00
  25   25   13     F    9   --   9.84806480E+01  9.68013363E+00 -2.48182887E+01  7.64046428E+00
  26   26   14     F    9   --   9.52239915E+01  9.82409330E+00  1.50504382E+01  7.65557661E+00
  27   27   15     F    9   --   1.37847962E+02  9.46232238E+00 -1.24174599E+01  7.50148187E+00
  28   28   16     F    9   --   1.06060019E+02  9.41589193E+00 -1.45747184E+01  7.48281729E+00
  29   29   17     F    9   --   9.84545161E+01  9.74505612E+00  3.16271386E+01  7.65112112E+00
  30   30   18     F    9   --   9.12317676E+01  9.64657698E+00  2.48589872E+00  7.67184768E+00
  31   31   17     F    9   --   9.84545533E+01  9.74505584E+00  3.16271532E+01  7.65112129E+00
  32   32   18     F    9   --   9.12317575E+01  9.64657701E+00  2.48592081E+00  7.67184855E+00
  33   33   19     F    9   --   9.36707892E+01  9.63229137E+00 -1.57601135E-01  7.67648242E+00
  34   34   20     F    9   --   1.11184626E+02  9.47031534E+00  6.58546642E-01  7.52038433E+00
  35   35   20     F    9   --   1.11184748E+02  9.47031485E+00  6.58605561E-01  7.52038475E+00
  36   36   19     F    9   --   9.36708237E+01  9.63229079E+00 -1.57612786E-01  7.67648172E+00
  37   37   14     F    9   --   9.52239507E+01  9.82409293E+00  1.50503795E+01  7.65557612E+00
  38   38   16     F    9   --   1.06060011E+02  9.41589009E+00 -1.45745705E+01  7.48281606E+00
  39   39   13     F    9   --   9.84806924E+01  9.68013443E+00 -2.48182967E+01  7.64046549E+00
  40   40   15     F    9   --   1.37848014E+02  9.46232364E+00 -1.24172318E+01  7.50148266E+00
  41   41   21     F    9   --   1.07913083E+02  9.46517624E+00 -3.04916225E-01  7.47231734E+00
  42   42   21     F    9   --   1.07913060E+02  9.46517682E+00 -3.04904472E-01  7.47231848E+00
  43   43   22     V    23  --   3.95878978E+01  2.04064029E+01 -2.26173875E-01  1.03233855E+01
  44   44   22     V    23  --   3.95879840E+01  2.04064071E+01 -2.26178700E-01  1.03233914E+01
  45   45   23     V    23  --   4.00469495E+01  1.92958817E+01  2.47810547E+00  1.03394924E+01
  46   46   23     V    23  --   4.00469175E+01  1.92958810E+01  2.47814054E+00  1.03394907E+01
  47   47   24     V    23  --   4.40828965E+01  4.19918915E+01 -1.19155140E+00  1.05197822E+01
  48   48   25     V    23  --   4.41346447E+01  4.19972118E+01 -1.54325090E+01  1.05249683E+01
  49   49   26     Mn   25  --   4.98500972E+01  5.19519311E+01 -1.49425597E+00  1.29015991E+01
  50   50   27     Mn   25  --   4.96285354E+01  5.19498436E+01  4.07528922E+00  1.28995938E+01
  51   51   28     Pd   46  --   1.22003982E+02  3.49081149E+02 -3.66951772E+01  1.67403549E+01
  52   52   29     Pd   46  --   9.35174216E+01  3.48855651E+02  1.26195987E+02  1.65221715E+01
  53   53   30     Pd   46  --   1.12092414E+02  3.49065152E+02  1.27129212E+02  1.67248204E+01
  54   54   31     Pd   46  --   1.39037052E+02  3.49087945E+02 -2.09778955E+00  1.67477247E+01
  55    --   --    ??   --  --   1.57438279E+00  3.65334766E-04 -4.45638424E-03  3.69769513E-04
  56    --   --    ??   --  --   1.57438858E+00  3.65327501E-04 -4.43909614E-03  3.69764163E-04
  57    --   --    ??   --  --   1.11973203E+00  2.60427334E-04 -1.17615965E-02  2.61964504E-04
  58    --   --    ??   --  --   1.11973273E+00  2.60425008E-04 -1.17610476E-02  2.61962799E-04
  59    --   --    ??   --  --   3.00486752E+00  3.88846243E-04  3.54820316E-03  3.97917405E-04
  60    --   --    ??   --  --   3.00487511E+00  3.88842056E-04  3.54858208E-03  3.97916219E-04
  61    --   --    ??   --  --   1.64287660E+00  2.38605510E-04 -3.70484865E-02  2.43805527E-04
  62    --   --    ??   --  --   1.64287719E+00  2.38604309E-04 -3.70487414E-02  2.43806743E-04
  63    --   --    ??   --  --   2.56908644E+00  3.26145327E-04 -1.82184591E-02  3.34213479E-04
  64    --   --    ??   --  --   2.56909141E+00  3.26141892E-04 -1.82174123E-02  3.34211037E-04
------------------------------------------------------------------------------------------------
  Sum                            5.14136672E+03  2.06686086E+03 -1.71238823E-09  4.74000005E+02
```

The error bar is the root of the sum of the squares of the two changes in each element's mean. It covers the settings and the choice between these two functionals, and not the choice of how to divide space.

| Element | First run (e) | Lighter settings (e) | HSE06 (e) | ± |
| --- | --- | --- | --- | --- |
| Mn | +2.087 | +2.083 | +2.099 | 0.017 |
| V | +2.589 | +2.579 | +2.605 | 0.028 |
| Pd | +1.309 | +1.310 | +1.316 | 0.006 |
| F | -0.594 | -0.592 | -0.597 | 0.005 |

Hirshfeld's rule divides space otherwise. It shares the density at each point among the atoms in proportion to their free, neutral densities, and usually gives smaller charges. Here it was applied to the smooth valence density of the first run.

```
* Integrated atomic properties
# Integrable properties 1 to 4
# Id   cp   ncp   Name  Z   mult     Volume            Pop             Lap          electrons
  1    1    1      F    9   --   9.28209992E+01  9.13140297E+00 -1.44708091E+00  7.11642498E+00
  2    2    2      F    9   --   7.58407143E+01  9.17470262E+00 -1.52469908E+00  7.16862103E+00
  3    3    3      F    9   --   6.79471085E+01  9.18449562E+00 -2.04040300E+00  7.18672291E+00
  4    4    4      F    9   --   7.97464556E+01  9.28084342E+00 -1.45528411E+00  7.16009551E+00
  5    5    3      F    9   --   6.79471085E+01  9.18449562E+00 -2.04040300E+00  7.18672291E+00
  6    6    4      F    9   --   7.97464556E+01  9.28084342E+00 -1.45528411E+00  7.16009551E+00
  7    7    1      F    9   --   9.28209992E+01  9.13140297E+00 -1.44708091E+00  7.11642498E+00
  8    8    2      F    9   --   7.58407143E+01  9.17470262E+00 -1.52469908E+00  7.16862103E+00
  9    9    5      F    9   --   6.38922343E+01  9.26139123E+00 -2.09880543E+00  7.17816228E+00
  10   10   6      F    9   --   7.10033992E+01  9.27553698E+00 -1.40338570E+00  7.25015866E+00
  11   11   7      F    9   --   6.89474739E+01  9.26907677E+00 -1.75219984E+00  7.22124416E+00
  12   12   8      F    9   --   6.12005402E+01  9.15813412E+00 -1.80682586E+00  7.20523039E+00
  13   13   8      F    9   --   6.12005402E+01  9.15813412E+00 -1.80682586E+00  7.20523039E+00
  14   14   7      F    9   --   6.89474739E+01  9.26907677E+00 -1.75219984E+00  7.22124416E+00
  15   15   6      F    9   --   7.10033992E+01  9.27553698E+00 -1.40338570E+00  7.25015866E+00
  16   16   5      F    9   --   6.38922343E+01  9.26139123E+00 -2.09880543E+00  7.17816228E+00
  17   17   9      F    9   --   6.13055893E+01  9.22569643E+00 -2.11242213E+00  7.17798501E+00
  18   18   10     F    9   --   6.86867765E+01  9.19832507E+00 -1.37216743E+00  7.24097524E+00
  19   19   9      F    9   --   6.13055893E+01  9.22569643E+00 -2.11242213E+00  7.17798501E+00
  20   20   10     F    9   --   6.86867765E+01  9.19832507E+00 -1.37216743E+00  7.24097524E+00
  21   21   11     F    9   --   8.48884309E+01  9.15713917E+00 -1.45038024E+00  7.20273097E+00
  22   22   12     F    9   --   8.11032432E+01  9.14520827E+00 -1.50663995E+00  7.17359885E+00
  23   23   12     F    9   --   8.11032432E+01  9.14520827E+00 -1.50663995E+00  7.17359885E+00
  24   24   11     F    9   --   8.48884309E+01  9.15713917E+00 -1.45038024E+00  7.20273097E+00
  25   25   13     F    9   --   7.04824204E+01  9.18616992E+00 -1.71808288E+00  7.21858621E+00
  26   26   14     F    9   --   6.77833164E+01  9.22817703E+00 -1.71614007E+00  7.21676229E+00
  27   27   15     F    9   --   9.71596023E+01  9.11973335E+00 -1.44147975E+00  7.14619498E+00
  28   28   16     F    9   --   8.03572081E+01  9.12599837E+00 -1.42844512E+00  7.13441162E+00
  29   29   17     F    9   --   7.12190059E+01  9.30094345E+00 -1.72669882E+00  7.21990143E+00
  30   30   18     F    9   --   6.36290696E+01  9.20333820E+00 -2.02775419E+00  7.17731186E+00
  31   31   17     F    9   --   7.12190059E+01  9.30094345E+00 -1.72669882E+00  7.21990143E+00
  32   32   18     F    9   --   6.36290696E+01  9.20333820E+00 -2.02775419E+00  7.17731186E+00
  33   33   19     F    9   --   6.60819228E+01  9.17876848E+00 -2.02328757E+00  7.18897354E+00
  34   34   20     F    9   --   8.17330246E+01  9.20260551E+00 -1.46305318E+00  7.16180972E+00
  35   35   20     F    9   --   8.17330246E+01  9.20260551E+00 -1.46305318E+00  7.16180972E+00
  36   36   19     F    9   --   6.60819228E+01  9.17876848E+00 -2.02328757E+00  7.18897354E+00
  37   37   14     F    9   --   6.77833164E+01  9.22817703E+00 -1.71614007E+00  7.21676229E+00
  38   38   16     F    9   --   8.03572081E+01  9.12599837E+00 -1.42844512E+00  7.13441162E+00
  39   39   13     F    9   --   7.04824204E+01  9.18616992E+00 -1.71808288E+00  7.21858621E+00
  40   40   15     F    9   --   9.71596023E+01  9.11973335E+00 -1.44147975E+00  7.14619498E+00
  41   41   21     F    9   --   8.25566214E+01  9.09563736E+00 -1.42459616E+00  7.12286508E+00
  42   42   21     F    9   --   8.25566214E+01  9.09563736E+00 -1.42459616E+00  7.12286508E+00
  43   43   22     V    23  --   1.90948307E+02  2.34144904E+01  7.95390921E+00  1.22837902E+01
  44   44   22     V    23  --   1.90948307E+02  2.34144904E+01  7.95390921E+00  1.22837902E+01
  45   45   23     V    23  --   1.99803719E+02  2.23865392E+01  7.87666689E+00  1.22851918E+01
  46   46   23     V    23  --   1.99803719E+02  2.23865392E+01  7.87666689E+00  1.22851918E+01
  47   47   24     V    23  --   1.56416432E+02  3.39165337E+01  7.46877580E+00  1.23769538E+01
  48   48   25     V    23  --   1.82976760E+02  3.39813291E+01  7.68561121E+00  1.24407688E+01
  49   49   26     Mn   25  --   1.42147456E+02  4.02260925E+01  6.21927390E+00  1.44746008E+01
  50   50   27     Mn   25  --   1.46618393E+02  4.02280626E+01  6.29591644E+00  1.44766758E+01
  51   51   28     Pd   46  --   1.61510225E+02  2.15698222E+02  2.73678330E+00  1.74182384E+01
  52   52   29     Pd   46  --   1.31221511E+02  2.15468022E+02  2.75034399E+00  1.71914226E+01
  53   53   30     Pd   46  --   1.45397142E+02  2.15647940E+02  2.57776864E+00  1.73684404E+01
  54   54   31     Pd   46  --   1.76804440E+02  2.15656965E+02  2.48403738E+00  1.73774042E+01
------------------------------------------------------------------------------------------------
  Sum                            5.14136672E+03  1.48863188E+03  3.69697606E-09  4.74000003E+02
```

critic2 took 14.5 s, reading the grids included, with 16 threads (AMD EPYC).

| Element | Valence | Mean N | Hirshfeld charge (e) | Bader charge (e) |
| --- | --- | --- | --- | --- |
| Mn | 15 | 14.476 | +0.524 | +2.087 |
| V | 13 | 12.326 | +0.674 | +2.589 |
| Pd | 18 | 17.339 | +0.661 | +1.309 |
| F | 7 | 7.184 | -0.184 | -0.594 |

The nominal charges are oxidation states that were assumed with the composition, and not calculated, so they need not be this structure's. Against them the mean Bader charges are Mn +2.09 for +2 (104%), V +2.59 for +5 (52%), Pd +1.31 for +2 (65%) and F -0.59 for -1 (59%).

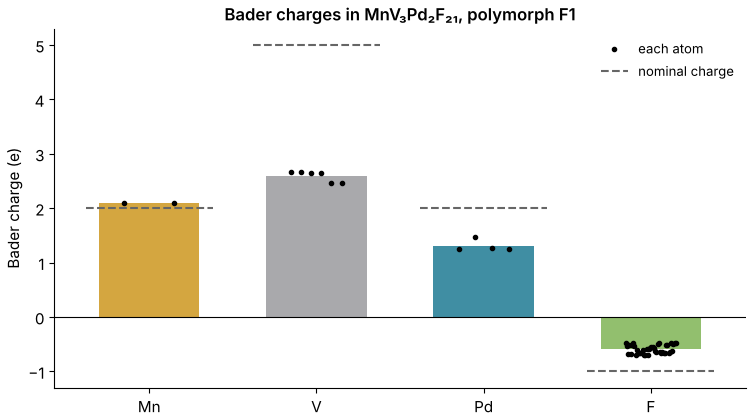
The Bader charge of each atom (dots) and each element's mean (bars), with the assumed nominal charges (dashed).

Neighbours are pairs with no third atom in the sphere that they span, and within 1.2 times either atom's nearest distance, with each distance scaled by the two covalent radii. A contact with under a fifth of the density of the densest one between the same elements is left out, as is one whose line dips twice. Along each pair's straight line the density of all electrons was interpolated, and its least value found. That lies close to the bond critical point of an unbent bond. It is low where closed shells touch, and higher where electrons are shared. Its place divides the distance into two radii.

| Pair | Distance (Å) | In the cell | Least density (e/Å³) | First radius (Å) | Second radius (Å) |
| --- | --- | --- | --- | --- | --- |
| V2–F1 | 1.695 | 2 | 1.308 | 0.86 | 0.83 |
| V1–F21 | 1.706 | 2 | 1.274 | 0.87 | 0.84 |
| V1–F16 | 1.709 | 2 | 1.260 | 0.87 | 0.84 |
| V1–F15 | 1.720 | 2 | 1.219 | 0.88 | 0.84 |
| V3–F12 | 1.730 | 2 | 1.163 | 0.88 | 0.85 |
| V2–F20 | 1.732 | 2 | 1.183 | 0.88 | 0.85 |
| V2–F4 | 1.733 | 2 | 1.179 | 0.88 | 0.85 |
| V2–F2 | 1.734 | 2 | 1.169 | 0.88 | 0.85 |
| V4–F11 | 1.738 | 2 | 1.136 | 0.89 | 0.85 |
| V1–F18 | 1.857 | 2 | 0.808 | 0.95 | 0.91 |
| V1–F13 | 1.859 | 2 | 0.808 | 0.95 | 0.91 |
| V2–F3 | 1.872 | 2 | 0.773 | 0.95 | 0.92 |
| V4–F17 | 1.913 | 2 | 0.648 | 0.96 | 0.96 |
| V1–F19 | 1.914 | 2 | 0.685 | 0.96 | 0.96 |
| V4–F7 | 1.916 | 2 | 0.642 | 0.96 | 0.96 |
| V3–F5 | 1.919 | 2 | 0.634 | 0.96 | 0.96 |
| V3–F9 | 1.919 | 2 | 0.628 | 0.96 | 0.96 |
| V2–F19 | 2.051 | 2 | 0.456 | 1.03 | 1.03 |
| Mn1–F8 | 1.798 | 2 | 0.856 | 0.88 | 0.92 |
| Mn2–F14 | 1.804 | 2 | 0.844 | 0.88 | 0.92 |
| Mn1–F9 | 1.910 | 2 | 0.623 | 0.95 | 0.95 |
| Mn2–F5 | 1.924 | 2 | 0.603 | 0.96 | 0.96 |
| Mn2–F18 | 2.051 | 2 | 0.438 | 1.03 | 1.03 |
| Mn1–F3 | 2.074 | 2 | 0.417 | 1.04 | 1.04 |
| Pd3–F10 | 1.960 | 2 | 0.700 | 1.02 | 0.94 |
| Pd1–F10 | 1.976 | 2 | 0.670 | 1.03 | 0.95 |
| Pd4–F6 | 1.980 | 2 | 0.665 | 1.01 | 0.97 |
| Pd1–F6 | 1.986 | 2 | 0.653 | 1.03 | 0.95 |
| Pd3–F7 | 1.994 | 2 | 0.630 | 1.04 | 0.96 |
| Pd4–F17 | 1.994 | 2 | 0.634 | 1.04 | 0.96 |
| Pd2–F8 | 2.113 | 2 | 0.479 | 1.10 | 1.01 |
| Pd2–F14 | 2.134 | 2 | 0.454 | 1.11 | 1.02 |
| Pd2–F13 | 2.147 | 2 | 0.436 | 1.12 | 1.03 |

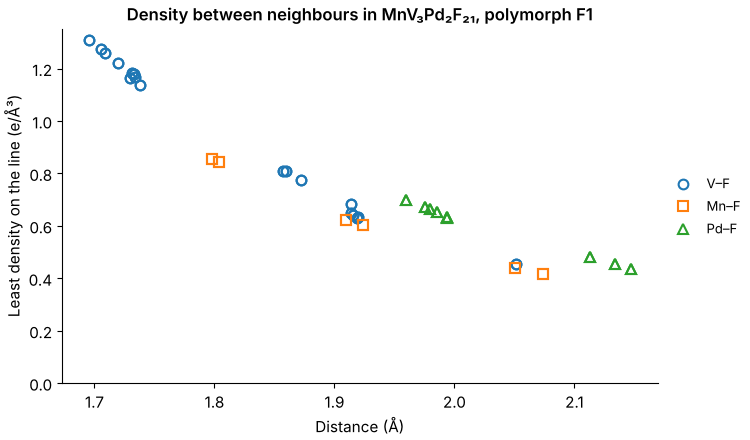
The least electron density on the straight line between each pair of neighbours, against their distance.

This is the density in e/Å³ along the densest contact of each pair of elements, against the share of the way from the first atom to the second.

| Share | V–F, 1.70 Å | Mn–F, 1.80 Å | Pd–F, 1.96 Å |
| --- | --- | --- | --- |
| 0.15 | 21.7 | 21 | 33.5 |
| 0.20 | 13 | 14.7 | 13.8 |
| 0.25 | 9.57 | 8.91 | 8.8 |
| 0.30 | 6.17 | 4.75 | 5 |
| 0.35 | 3.71 | 2.48 | 2.63 |
| 0.40 | 2.27 | 1.4 | 1.43 |
| 0.45 | 1.56 | 0.955 | 0.889 |
| 0.50 | 1.31 | 0.857 | 0.709 |
| 0.55 | 1.4 | 0.991 | 0.744 |
| 0.60 | 1.78 | 1.35 | 0.971 |
| 0.65 | 2.48 | 1.98 | 1.44 |
| 0.70 | 3.62 | 3.01 | 2.27 |
| 0.75 | 5.38 | 4.66 | 3.68 |
| 0.80 | 7.86 | 7.1 | 5.98 |
| 0.85 | 11 | 10.3 | 9.2 |

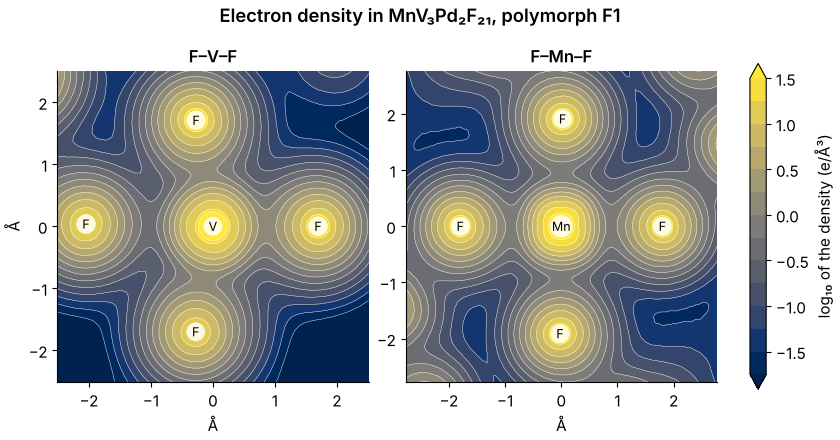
The density of all electrons in planes through F–V–F and F–Mn–F, with contours a quarter of a decade apart. Atoms within 0.35 Å of a plane are labelled.

The electron localisation function, ELF, is near 1 where electrons pair, 0.5 in a uniform gas, and near 0 between closed shells. It was found from the smooth valence orbitals, as the mean of the two spins', on a grid of 48×48×90 points, so it is only qualitative near a nucleus, and means nothing inside the cores. These are its values along the same lines.

| Share | V–F | Mn–F | Pd–F |
| --- | --- | --- | --- |
| 0.25 | 0.76 | 0.66 | 0.54 |
| 0.30 | 0.75 | 0.58 | 0.44 |
| 0.35 | 0.64 | 0.41 | 0.30 |
| 0.40 | 0.44 | 0.22 | 0.17 |
| 0.45 | 0.27 | 0.12 | 0.09 |
| 0.50 | 0.24 | 0.16 | 0.10 |
| 0.55 | 0.38 | 0.39 | 0.25 |
| 0.60 | 0.61 | 0.67 | 0.53 |
| 0.65 | 0.76 | 0.80 | 0.74 |
| 0.70 | 0.79 | 0.81 | 0.81 |
| 0.75 | 0.76 | 0.79 | 0.81 |

| Pair | Mean ELF where the density is least |
| --- | --- |
| V–F | 0.19 |
| Mn–F | 0.13 |
| Pd–F | 0.12 |

Its maxima above 0.6 that lie over 0.45 Å from every nucleus mark bonding pairs, lone pairs, or the closed outer shell of an anion or a cation. One this close to a heavy atom can lie inside its core. In a void with almost no density the function is unreliable. Those over 0.5 Å beyond the nearest atom's covalent radius aren't listed. This is the highest beside each site.

| Nearest site | ELF | Fractional position | Distance (Å) | Next nearest | Its distance (Å) |
| --- | --- | --- | --- | --- | --- |
| F10 | 0.87 | 0.250 0.021 0.422 | 0.56 | Pd3 | 2.11 |
| F6 | 0.87 | 0.146 0.771 0.533 | 0.52 | Pd1 | 2.10 |
| F7 | 0.86 | 0.354 0.729 0.444 | 0.57 | V4 | 2.20 |
| F17 | 0.86 | 0.750 0.646 0.456 | 0.55 | V4 | 2.10 |
| F14 | 0.86 | 0.875 0.708 0.056 | 0.55 | Mn2 | 2.03 |
| F5 | 0.86 | 0.729 0.375 0.944 | 0.55 | V3 | 2.15 |
| F19 | 0.86 | 0.271 0.792 0.789 | 0.56 | V1 | 2.15 |
| F8 | 0.86 | 0.750 0.167 0.011 | 0.55 | Mn1 | 2.04 |
| F9 | 0.86 | 0.646 0.771 0.967 | 0.55 | Mn1 | 2.12 |
| F13 | 0.86 | 0.104 0.021 0.156 | 0.57 | V1 | 2.11 |
| F3 | 0.86 | 0.583 0.000 0.856 | 0.55 | V2 | 2.10 |
| F4 | 0.86 | 0.458 0.146 0.278 | 0.55 | V2 | 2.09 |
| F20 | 0.86 | 0.833 0.854 0.178 | 0.54 | V2 | 2.10 |
| F16 | 0.85 | 0.062 0.021 0.300 | 0.55 | V1 | 2.09 |
| F18 | 0.85 | 0.125 0.604 0.878 | 0.54 | V1 | 2.15 |
| F12 | 0.85 | 0.396 0.521 0.856 | 0.55 | V3 | 2.25 |
| F21 | 0.85 | 0.312 0.354 0.189 | 0.55 | V1 | 2.13 |
| F2 | 0.85 | 0.792 0.875 0.356 | 0.55 | V2 | 2.12 |
| F15 | 0.85 | 0.042 0.500 0.711 | 0.54 | V1 | 2.13 |
| F1 | 0.85 | 0.604 0.292 0.711 | 0.55 | V2 | 2.07 |
| F11 | 0.85 | 0.375 0.396 0.367 | 0.55 | V4 | 2.23 |
| V3 | 0.83 | 0.438 0.458 0.011 | 0.54 | F9 | 1.57 |
| V4 | 0.83 | 0.542 0.562 0.489 | 0.54 | F17 | 1.55 |
| V2 | 0.82 | 0.354 0.021 0.756 | 0.54 | F19 | 1.51 |
| V1 | 0.81 | 0.938 0.792 0.789 | 0.48 | F13 | 1.44 |
| Pd3 | 0.76 | 0.458 0.062 0.500 | 0.57 | F10 | 1.58 |
| Pd1 | 0.76 | 0.958 0.938 0.511 | 0.54 | F10 | 1.63 |
| Pd4 | 0.75 | 0.958 0.562 0.500 | 0.57 | F17 | 1.60 |
| Mn1 | 0.74 | 0.521 0.062 0.000 | 0.46 | F9 | 1.57 |
| Mn2 | 0.73 | 0.042 0.458 0.011 | 0.47 | F14 | 1.54 |
| Pd2 | 0.73 | 0.958 0.042 0.978 | 0.55 | F14 | 1.82 |

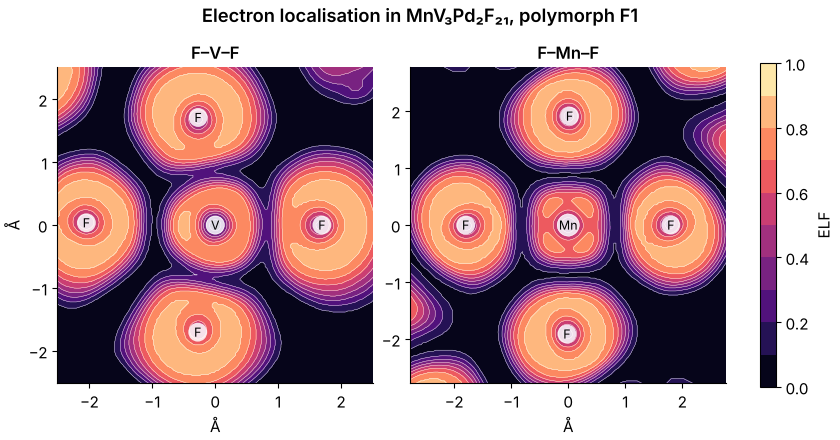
The electron localisation function of the valence electrons in planes through F–V–F and F–Mn–F. Atoms within 0.35 Å of a plane are labelled, and values inside their cores mean nothing. Any specks or ragged edges where the density is low are numerical noise.

VASP averages an electron's electrostatic energy in the smooth density over a small sphere round each nucleus. Between atoms of one element, a lower energy tends to bind the core electrons more tightly. It isn't a core level, which also feels exchange and correlation, and the true shape of the atom's own shells inside its sphere. So calculated core levels can split by more or less. These are VASP's values in eV, with the atoms in order of atomic number.

```
 average (electrostatic) potential at core
       1-122.7161       2-122.3290       3-121.9379       4-122.0008       5-121.9379
       6-122.0008       7-122.7161       8-122.3290       9-122.0861      10-121.2871
      11-121.4935      12-121.9890      13-121.9890      14-121.4935      15-121.2871
      16-122.0861      17-122.2520      18-121.2439      19-122.2520      20-121.2439
      21-121.1402      22-121.7382      23-121.7382      24-121.1402      25-121.9772
      26-121.7466      27-122.4658      28-122.5745      29-121.5144      30-122.1311
      31-121.5144      32-122.1311      33-121.8918      34-122.0398      35-122.0398
      36-121.8918      37-121.7466      38-122.5745      39-121.9772      40-122.4658
      41-122.5837      42-122.5837      43-110.6417      44-110.6417      45-110.3991
      46-110.3991      47-108.5683      48-107.9029      49-100.1265      50-100.0894
      51-101.2487      52-102.7106      53-101.4425      54-101.4569
```

| Site | Energy at the core (eV) | Below the element's mean (eV) | Madelung potential of the Bader charges (V) | Of the nominal charges (V) |
| --- | --- | --- | --- | --- |
| Mn1 | -100.126 | +0.02 | -19.68 | -25.24 |
| Mn2 | -100.089 | -0.02 | -20.01 | -26.13 |
| V1 | -110.642 | +0.88 | -25.10 | -46.86 |
| V2 | -110.399 | +0.64 | -24.83 | -45.98 |
| V3 | -108.568 | -1.19 | -23.26 | -46.45 |
| V4 | -107.903 | -1.86 | -24.65 | -42.47 |
| Pd1 | -101.249 | -0.47 | -13.82 | -20.73 |
| Pd2 | -102.711 | +1.00 | -13.77 | -23.98 |
| Pd3 | -101.442 | -0.27 | -13.49 | -18.64 |
| Pd4 | -101.457 | -0.26 | -13.30 | -18.45 |
| F1 | -122.716 | +0.76 | +7.59 | +16.20 |
| F2 | -122.329 | +0.37 | +8.67 | +18.26 |
| F3 | -121.938 | -0.02 | +11.07 | +14.44 |
| F4 | -122.001 | +0.04 | +7.59 | +16.06 |
| F5 | -122.086 | +0.13 | +11.35 | +13.75 |
| F6 | -121.287 | -0.67 | +6.05 | +12.24 |
| F7 | -121.493 | -0.47 | +8.53 | +18.47 |
| F8 | -121.989 | +0.03 | +10.12 | +8.71 |
| F9 | -122.252 | +0.29 | +11.77 | +14.37 |
| F10 | -121.244 | -0.72 | +5.58 | +11.50 |
| F11 | -121.140 | -0.82 | +6.88 | +17.12 |
| F12 | -121.738 | -0.22 | +7.84 | +14.45 |
| F13 | -121.977 | +0.02 | +9.90 | +14.19 |
| F14 | -121.747 | -0.21 | +9.34 | +7.41 |
| F15 | -122.466 | +0.51 | +7.76 | +16.34 |
| F16 | -122.575 | +0.62 | +7.65 | +16.28 |
| F17 | -121.514 | -0.44 | +8.23 | +18.22 |
| F18 | -122.131 | +0.17 | +10.94 | +13.96 |
| F19 | -121.892 | -0.07 | +10.96 | +19.17 |
| F20 | -122.040 | +0.08 | +8.07 | +14.89 |
| F21 | -122.584 | +0.62 | +7.41 | +14.69 |

The Madelung potentials are Ewald sums over point charges at the other nuclei. A higher one binds electrons more tightly, but it leaves out the atom's own charge and the shapes of its neighbours, so it need not follow small shifts. Their energy, E = ½ Σ qV, is -7.02 eV per atom with the Bader charges and -20.93 with the nominal ones.

## Thermal expansion and heat capacity of polymorph F1

The phonons here are calculated in the learned interatomic potential that was used for the structure search.

A harmonic crystal doesn't expand. A real one does because its frequencies change with strain, so that straining it can lower the phonons' free energy at the cost of some elastic energy. Two routes are taken. The first expands to first order about the static structure, which gives every direction. The second finds the least of the free energy over several volumes, which also gives the bulk modulus against temperature, but it keeps the static shape of the cell at each volume. Neither includes the change of frequency that the phonons' own amplitudes bring.

Polymorph F1's values are those of ordering F1-2 (P-1, 54 atoms) alone. It stands for 100% of the weight at 300 K, which is its own and that of any other orderings that weren't calculated and are assigned to it. It is periodic, so disorder among the sites isn't included.

### Polymorph F1

The ordering (P-1, 54 atoms) was taken from DFT and relaxed again in the learned potential, since phonons need a structure at rest in the forces that are used. Its volume went from 14.109 to 14.435 Å³ per atom, a change of 2.3%, and the furthest that an atom moved within the cell was 0.122 Å. The conventional cell is then a = 7.173, b = 7.223 and c = 15.151 Å, with α = 90.0°, β = 93.0° and γ = 96.1°.

The force constants come from moving each of the 54 atoms of the primitive cell by ±0.02 Å along three axes, in a supercell of 3024 atoms whose shortest repeat is 37.8 Å. On a mesh of 8×8×4 wave vectors, which avoids Γ, the frequencies reach 25.15 THz and average 9.60 THz. The lowest is 0.20 THz, so none is imaginary.

The mesh's modes are spread as follows, per atom of the crystal. Each mode is divided among the elements by their shares of its kinetic energy.

| Frequency (THz) | All | F | V | Mn | Pd |
| --- | --- | --- | --- | --- | --- |
| 0.00 to 0.84 | 0.0391 | 0.0255 | 0.0071 | 0.0013 | 0.0051 |
| 0.84 to 1.68 | 0.1730 | 0.1153 | 0.0314 | 0.0040 | 0.0223 |
| 1.68 to 2.52 | 0.1697 | 0.1235 | 0.0181 | 0.0046 | 0.0234 |
| 2.52 to 3.35 | 0.1834 | 0.1306 | 0.0140 | 0.0051 | 0.0338 |
| 3.35 to 4.19 | 0.1839 | 0.1375 | 0.0114 | 0.0039 | 0.0311 |
| 4.19 to 5.03 | 0.1843 | 0.1430 | 0.0109 | 0.0097 | 0.0208 |
| 5.03 to 5.87 | 0.1379 | 0.1048 | 0.0061 | 0.0092 | 0.0178 |
| 5.87 to 6.71 | 0.1665 | 0.1335 | 0.0127 | 0.0088 | 0.0115 |
| 6.71 to 7.55 | 0.1416 | 0.1117 | 0.0132 | 0.0076 | 0.0092 |
| 7.55 to 8.38 | 0.1808 | 0.1501 | 0.0162 | 0.0087 | 0.0058 |
| 8.38 to 9.22 | 0.0702 | 0.0591 | 0.0070 | 0.0019 | 0.0021 |
| 9.22 to 10.06 | 0.2273 | 0.1847 | 0.0359 | 0.0042 | 0.0025 |
| 10.06 to 10.90 | 0.1771 | 0.1553 | 0.0102 | 0.0062 | 0.0054 |
| 10.90 to 11.74 | 0.0861 | 0.0683 | 0.0077 | 0.0052 | 0.0048 |
| 11.74 to 12.58 | 0.0448 | 0.0313 | 0.0056 | 0.0031 | 0.0048 |
| 12.58 to 13.42 | 0.0648 | 0.0455 | 0.0106 | 0.0018 | 0.0069 |
| 13.42 to 14.25 | 0.0605 | 0.0458 | 0.0086 | 0.0045 | 0.0016 |
| 14.25 to 15.09 | 0.0237 | 0.0219 | 0.0014 | 0.0004 | 0.0000 |
| 15.09 to 15.93 | 0.0890 | 0.0792 | 0.0056 | 0.0012 | 0.0030 |
| 15.93 to 16.77 | 0.0577 | 0.0500 | 0.0015 | 0.0023 | 0.0040 |
| 16.77 to 17.61 | 0.0479 | 0.0423 | 0.0019 | 0.0011 | 0.0026 |
| 17.61 to 18.45 | 0.0747 | 0.0652 | 0.0047 | 0.0020 | 0.0027 |
| 18.45 to 19.29 | 0.0569 | 0.0484 | 0.0030 | 0.0048 | 0.0007 |
| 19.29 to 20.12 | 0.0119 | 0.0076 | 0.0001 | 0.0042 | 0.0000 |
| 20.12 to 20.96 | 0.0683 | 0.0602 | 0.0037 | 0.0042 | 0.0002 |
| 20.96 to 21.80 | 0.0197 | 0.0190 | 0.0000 | 0.0007 | 0.0000 |
| 21.80 to 22.64 | 0.0506 | 0.0383 | 0.0122 | 0.0001 | 0.0000 |
| 22.64 to 23.48 | 0.0920 | 0.0637 | 0.0280 | 0.0002 | 0.0000 |
| 23.48 to 24.32 | 0.0616 | 0.0390 | 0.0225 | 0.0001 | 0.0000 |
| 24.32 to 25.15 | 0.0550 | 0.0330 | 0.0218 | 0.0001 | 0.0000 |

#### Heat capacity and entropy

With x = hν/kT, a mode adds k·x²eˣ/(eˣ − 1)² to the heat capacity, k[x/(eˣ − 1) − ln(1 − e⁻ˣ)] to the entropy, and hν/2 + kT ln(1 − e⁻ˣ) to the free energy. These are averaged over the mesh, and given per atom. The mean square frequency is 136.57 THz², which corresponds to a Debye temperature of (h/k)·√(5⟨ν²⟩/3) = 724 K.

| T (K) | Free energy (meV) | Energy (meV) | Entropy (k) | Cv (k) | Cv (J/(g K)) |
| --- | --- | --- | --- | --- | --- |
| 0 | 59.58 | 59.58 | 0.0000 | 0.0000 | 0.0000 |
| 30 | 59.44 | 59.86 | 0.1623 | 0.2947 | 0.0807 |
| 40 | 59.26 | 60.17 | 0.2663 | 0.4356 | 0.1193 |
| 50 | 58.98 | 60.61 | 0.3786 | 0.5750 | 0.1575 |
| 75 | 57.85 | 62.21 | 0.6751 | 0.9047 | 0.2478 |
| 100 | 56.07 | 64.48 | 0.9763 | 1.1960 | 0.3276 |
| 125 | 53.65 | 67.33 | 1.2707 | 1.4444 | 0.3956 |
| 150 | 50.60 | 70.68 | 1.5531 | 1.6541 | 0.4531 |
| 200 | 42.76 | 78.55 | 2.0763 | 1.9812 | 0.5427 |
| 250 | 32.79 | 87.62 | 2.5451 | 2.2164 | 0.6071 |
| 300 | 20.90 | 97.55 | 2.9651 | 2.3868 | 0.6538 |
| 350 | 7.30 | 108.12 | 3.3429 | 2.5115 | 0.6879 |
| 400 | −7.85 | 119.15 | 3.6846 | 2.6041 | 0.7133 |
| 450 | −24.41 | 130.53 | 3.9955 | 2.6740 | 0.7324 |
| 500 | −42.25 | 142.17 | 4.2801 | 2.7277 | 0.7471 |
| 600 | −81.36 | 166.02 | 4.7846 | 2.8028 | 0.7677 |
| 700 | −124.51 | 190.40 | 5.2206 | 2.8513 | 0.7810 |
| 800 | −171.18 | 215.12 | 5.6036 | 2.8842 | 0.7900 |
| 900 | −220.97 | 240.08 | 5.9447 | 2.9074 | 0.7964 |
| 1000 | −273.54 | 265.21 | 6.2520 | 2.9243 | 0.8010 |

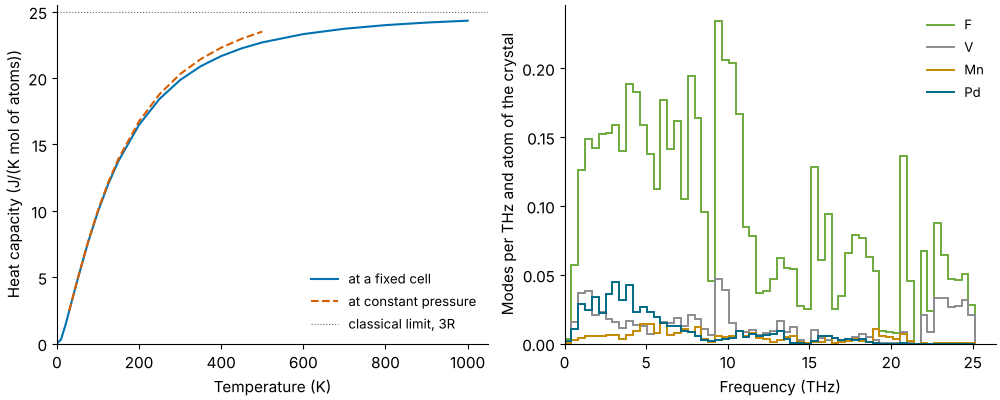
The lattice's heat capacity in F1 (left), and the density of the phonons from which it comes, divided among the elements by their shares of each mode's kinetic energy (right). The curve at constant pressure ends before the strain from warming passes 1.7% in the mean or 3% in one direction.

#### Stiffness

The cell was strained by ±0.6% in each of the six Voigt directions, with shears as engineering strains, and its atoms were relaxed each time. x, y and z are the Cartesian axes in which the conventional cell's unit vectors are a = (1.000, 0.003, −0.003), b = (−0.109, 0.994, 0.001), c = (−0.048, −0.006, 0.999). Stresses are in GPa, and positive in tension.

| Strain | xx | yy | zz | yz | xz | xy | Energy (meV/atom) | Largest shift (Å) |
| --- | --- | --- | --- | --- | --- | --- | --- | --- |
| +xx | 0.379 | −0.005 | 0.032 | −0.011 | 0.008 | −0.042 | 0.105 | 0.025 |
| −xx | −0.392 | 0.004 | −0.037 | 0.012 | −0.008 | 0.045 | 0.107 | 0.024 |
| +yy | −0.005 | 0.388 | 0.059 | 0.003 | −0.004 | −0.026 | 0.105 | 0.044 |
| −yy | 0.003 | −0.377 | −0.075 | 0.000 | 0.005 | 0.022 | 0.102 | 0.063 |
| +zz | 0.031 | 0.065 | 0.158 | −0.004 | 0.006 | −0.002 | 0.044 | 0.041 |
| −zz | −0.038 | −0.067 | −0.180 | 0.005 | −0.006 | 0.002 | 0.048 | 0.039 |
| +yz | −0.012 | 0.002 | −0.006 | 0.030 | −0.001 | −0.006 | 0.009 | 0.024 |
| −yz | 0.012 | −0.002 | 0.003 | −0.030 | 0.003 | 0.006 | 0.009 | 0.024 |
| +xz | 0.008 | −0.004 | 0.004 | −0.002 | 0.030 | −0.005 | 0.009 | 0.021 |
| −xz | −0.008 | 0.005 | −0.008 | 0.002 | −0.029 | 0.004 | 0.009 | 0.021 |
| +xy | −0.043 | −0.026 | −0.002 | −0.006 | −0.004 | 0.075 | 0.022 | 0.013 |
| −xy | 0.043 | 0.027 | 0.001 | 0.006 | 0.005 | −0.076 | 0.022 | 0.013 |

Each column of the stiffness is the difference between two such stresses over 0.012. So C₁₁ = (0.379 − (−0.392))/0.012 = 64.3 GPa. Making the matrix symmetric and giving it the relaxed structure's symmetry changes no entry by more than 0.2 GPa.

| C (GPa) | xx | yy | zz | yz | xz | xy |
| --- | --- | --- | --- | --- | --- | --- |
| xx | 64.3 | −0.7 | 5.8 | −1.9 | 1.4 | −7.2 |
| yy | −0.7 | 63.7 | 11.1 | 0.3 | −0.8 | −4.2 |
| zz | 5.8 | 11.1 | 28.2 | −0.8 | 1.0 | −0.3 |
| yz | −1.9 | 0.3 | −0.8 | 5.0 | −0.4 | −1.0 |
| xz | 1.4 | −0.8 | 1.0 | −0.4 | 5.0 | −0.8 |
| xy | −7.2 | −4.2 | −0.3 | −1.0 | −0.8 | 12.6 |

Its least eigenvalue is 4.3 GPa, so it resists every strain. Its inverse is the compliance S, and one over the sum of S's upper left nine entries is the static bulk modulus under even pressure, 18.1 GPa.

#### Grüneisen parameters

The force constants were calculated again in each of the twelve strained cells. A mode with eigenvector e and angular frequency ω then has γᵢ = −⟨e|∂D/∂εᵢ|e⟩/(2ω²) = −∂ln ω/∂εᵢ, where D is the dynamical matrix, and its volume parameter is the mean of γ along x, y and z. The optical modes at Γ are these. Modes within 0.005 THz share their mean. No separate long-range electric term is added to the phonons, so the splitting of longitudinal from transverse optical modes is missing at Γ and rough near it.

| Mode | THz | Mostly | γ xx | γ yy | γ zz | γ volume |
| --- | --- | --- | --- | --- | --- | --- |
| 4 | 0.50 | F 42% | 2.43 | 8.34 | 5.67 | 5.48 |
| 5 | 0.58 | Pd 42% | 1.72 | 3.79 | 7.82 | 4.45 |
| 6 | 0.82 | F 92% | 8.06 | −9.25 | 5.65 | 1.49 |
| 7 | 1.05 | F 70% | 1.97 | 1.81 | 2.13 | 1.97 |
| 8 | 1.06 | F 71% | 0.48 | 0.75 | 3.08 | 1.44 |
| 9 | 1.33 | F 56% | 2.80 | 2.58 | 6.55 | 3.98 |
| 10 | 1.37 | F 75% | 2.05 | 4.20 | 2.89 | 3.05 |
| 11 | 1.46 | F 64% | 2.67 | 3.33 | 2.64 | 2.88 |
| 12 | 1.55 | F 76% | 0.14 | 4.60 | 2.46 | 2.40 |
| 13 | 1.62 | F 76% | 2.04 | 1.37 | 0.46 | 1.29 |
| 14 | 1.69 | F 62% | 0.04 | 0.62 | 1.98 | 0.88 |
| 15 | 1.98 | F 97% | 2.42 | 2.55 | 1.33 | 2.10 |
| 16 | 2.01 | F 90% | 1.47 | 2.67 | 0.78 | 1.64 |
| 17 | 2.24 | F 67% | 1.94 | −0.47 | 1.96 | 1.15 |
| 18 | 2.25 | F 89% | 1.94 | −0.47 | 1.96 | 1.15 |
| 19 | 2.40 | F 65% | 1.21 | 1.70 | 1.47 | 1.46 |
| 20 | 2.49 | F 99% | 3.18 | 3.99 | 2.09 | 3.08 |
| 21 | 2.50 | F 72% | 1.52 | 1.09 | 0.68 | 1.10 |
| 22 | 2.69 | F 88% | 1.54 | 0.99 | 0.35 | 0.96 |
| 23 | 2.70 | F 48% | −1.13 | 0.48 | 0.56 | −0.03 |
| 24 | 2.86 | F 92% | 2.02 | 0.96 | 1.37 | 1.45 |
| 25 | 2.89 | F 60% | 1.09 | −1.05 | 1.00 | 0.34 |
| 26 | 2.90 | Pd 71% | 0.40 | 0.90 | 1.46 | 0.92 |
| 27 | 2.99 | F 46% | 1.28 | 1.29 | 1.21 | 1.26 |
| 28 | 3.05 | F 61% | 2.73 | −0.40 | 0.39 | 0.91 |
| 29 | 3.12 | Pd 54% | 0.44 | 0.47 | 0.58 | 0.50 |
| 30 | 3.16 | F 78% | 0.60 | 1.35 | 0.76 | 0.91 |
| 31 | 3.16 | F 59% | 0.60 | 1.35 | 0.76 | 0.91 |
| 32 | 3.31 | F 97% | 2.02 | 0.17 | 0.76 | 0.98 |
| 33 | 3.36 | F 97% | 1.62 | 0.53 | 1.34 | 1.16 |
| 34 | 3.54 | F 99% | −1.11 | 3.71 | 0.62 | 1.07 |
| 35 | 3.59 | F 83% | 0.83 | 1.39 | 0.42 | 0.88 |
| 36 | 3.70 | F 93% | 1.02 | 0.59 | 1.33 | 0.98 |
| 37 | 3.98 | F 58% | 0.26 | 0.29 | 0.33 | 0.30 |
| 38 | 4.00 | F 95% | 2.15 | 2.07 | 0.37 | 1.53 |
| 39 | 4.02 | F 80% | 1.38 | 0.84 | 0.16 | 0.79 |
| 40 | 4.13 | Pd 62% | 0.25 | 0.27 | 0.20 | 0.24 |
| 41 | 4.17 | F 92% | 1.74 | 0.32 | 0.05 | 0.70 |
| 42 | 4.21 | F 79% | 0.70 | −0.46 | 0.67 | 0.30 |
| 43 | 4.34 | F 65% | 0.48 | −0.34 | 0.42 | 0.19 |
| 44 | 4.36 | F 95% | 1.43 | 1.16 | 0.59 | 1.06 |
| 45 | 4.54 | F 98% | 0.93 | 1.57 | 0.51 | 1.00 |
| 46 | 4.55 | F 74% | 1.10 | 0.70 | 0.59 | 0.80 |
| 47 | 4.58 | F 98% | 2.04 | −0.46 | 0.34 | 0.64 |
| 48 | 4.76 | F 90% | 0.94 | 0.64 | 0.48 | 0.68 |
| 49 | 4.81 | F 62% | 0.61 | −0.16 | 1.05 | 0.50 |
| 50 | 4.84 | F 74% | 0.43 | 1.67 | 0.43 | 0.84 |
| 51 | 4.94 | F 65% | 1.18 | 1.83 | 0.29 | 1.10 |
| 52 | 5.03 | F 84% | 0.43 | 0.30 | 0.81 | 0.51 |
| 53 | 5.31 | F 60% | 0.86 | 0.70 | 0.22 | 0.60 |
| 54 | 5.36 | F 71% | 0.92 | 0.86 | 0.20 | 0.66 |
| 55 | 5.45 | F 98% | 0.85 | 0.67 | −0.08 | 0.48 |
| 56 | 5.64 | F 72% | 0.52 | 0.94 | 0.23 | 0.56 |
| 57 | 5.70 | F 54% | 0.77 | 0.97 | 0.53 | 0.76 |
| 58 | 5.84 | F 97% | 1.27 | 1.16 | 0.53 | 0.99 |
| 59 | 5.85 | F 96% | 1.12 | 0.85 | 0.51 | 0.83 |
| 60 | 6.03 | F 60% | 0.39 | 0.41 | 0.60 | 0.47 |
| 61 | 6.08 | F 91% | 0.41 | 0.28 | 0.45 | 0.38 |
| 62 | 6.09 | F 75% | 0.41 | 0.28 | 0.45 | 0.38 |
| 63 | 6.30 | F 79% | 0.37 | −0.59 | 0.42 | 0.07 |
| 64 | 6.46 | F 93% | 0.44 | 0.16 | 0.16 | 0.25 |
| 65 | 6.46 | F 62% | 0.06 | 0.41 | 0.15 | 0.21 |
| 66 | 6.65 | F 76% | 0.63 | 0.25 | 0.44 | 0.44 |
| 67 | 6.86 | F 85% | 0.29 | 0.90 | −0.35 | 0.28 |
| 68 | 6.93 | F 84% | 0.56 | −0.02 | 0.40 | 0.31 |
| 69 | 6.94 | F 80% | 0.84 | 0.09 | 0.18 | 0.37 |
| 70 | 7.00 | F 73% | 0.42 | 0.96 | −0.06 | 0.44 |
| 71 | 7.04 | F 98% | 0.70 | 1.24 | 0.06 | 0.67 |
| 72 | 7.17 | F 70% | 0.05 | 0.55 | 0.08 | 0.22 |
| 73 | 7.46 | F 100% | 0.10 | 2.03 | 0.13 | 0.75 |
| 74 | 7.47 | F 69% | 0.38 | 0.33 | 0.32 | 0.34 |
| 75 | 7.56 | F 71% | 0.17 | 0.80 | 0.14 | 0.37 |
| 76 | 7.57 | F 97% | 2.15 | 0.62 | 0.35 | 1.04 |
| 77 | 7.67 | F 58% | 0.57 | 0.69 | 0.01 | 0.43 |
| 78 | 7.73 | F 92% | 0.17 | 0.36 | 0.18 | 0.24 |
| 79 | 7.85 | F 74% | 0.12 | −0.06 | 0.32 | 0.13 |
| 80 | 7.93 | F 78% | 0.31 | 0.41 | 0.04 | 0.26 |
| 81 | 7.94 | F 94% | 0.53 | 0.30 | 0.33 | 0.39 |
| 82 | 8.28 | F 80% | 0.21 | 0.98 | 0.02 | 0.40 |
| 83 | 8.28 | F 97% | 0.21 | 0.98 | 0.02 | 0.40 |
| 84 | 8.32 | F 77% | 0.21 | 0.37 | 0.25 | 0.28 |
| 85 | 8.32 | F 97% | 0.46 | 1.51 | 0.24 | 0.74 |
| 86 | 8.40 | F 75% | 0.15 | 0.34 | 0.21 | 0.23 |
| 87 | 8.53 | F 75% | 0.43 | 0.90 | −0.08 | 0.42 |
| 88 | 8.79 | F 74% | 0.33 | 0.03 | 0.05 | 0.13 |
| 89 | 9.01 | F 99% | 1.31 | 2.04 | 0.13 | 1.16 |
| 90 | 9.20 | F 87% | 0.49 | 0.03 | −0.03 | 0.17 |
| 91 | 9.24 | F 84% | 0.26 | 0.02 | 0.11 | 0.13 |
| 92 | 9.25 | F 80% | 0.26 | 0.02 | 0.11 | 0.13 |
| 93 | 9.31 | F 93% | 1.46 | 0.08 | 0.18 | 0.57 |
| 94 | 9.39 | F 97% | 1.87 | 0.89 | 0.26 | 1.01 |
| 95 | 9.49 | F 85% | 0.50 | 0.71 | 0.12 | 0.45 |
| 96 | 9.56 | F 76% | 0.17 | 0.25 | 0.02 | 0.15 |
| 97 | 9.58 | F 88% | 1.02 | 0.33 | 0.13 | 0.50 |
| 98 | 9.66 | F 73% | 0.18 | 0.14 | 0.05 | 0.12 |
| 99 | 9.75 | F 78% | 0.10 | 0.10 | 0.10 | 0.10 |
| 100 | 9.77 | F 83% | 0.43 | 0.31 | 0.12 | 0.28 |
| 101 | 9.80 | F 78% | 0.24 | 0.25 | 0.11 | 0.20 |
| 102 | 9.84 | F 81% | 0.15 | 0.39 | 0.07 | 0.20 |
| 103 | 10.08 | F 99% | 1.18 | 1.58 | 0.38 | 1.05 |
| 104 | 10.13 | F 92% | 0.47 | −0.02 | 0.08 | 0.18 |
| 105 | 10.34 | F 81% | 0.14 | 0.31 | 0.12 | 0.19 |
| 106 | 10.37 | F 95% | 0.09 | 0.23 | 0.24 | 0.19 |
| 107 | 10.48 | F 98% | 1.21 | 0.88 | 0.07 | 0.72 |
| 108 | 10.57 | F 95% | 0.13 | −0.18 | 0.60 | 0.18 |
| 109 | 10.58 | F 88% | 0.13 | −0.18 | 0.60 | 0.18 |
| 110 | 10.86 | F 76% | −0.05 | 1.40 | 0.37 | 0.57 |
| 111 | 10.95 | F 78% | 0.19 | 0.38 | 0.51 | 0.36 |
| 112 | 11.16 | F 91% | 0.49 | 0.56 | 0.04 | 0.36 |
| 113 | 11.32 | F 74% | 0.50 | 0.80 | 0.10 | 0.47 |
| 114 | 11.67 | F 69% | 2.21 | 0.14 | −0.32 | 0.68 |
| 115 | 12.53 | F 57% | 0.84 | 1.63 | 0.11 | 0.86 |
| 116 | 12.73 | F 96% | 0.55 | 0.56 | 0.21 | 0.44 |
| 117 | 13.27 | F 51% | 0.51 | 1.89 | −0.02 | 0.79 |
| 118 | 13.35 | F 63% | 0.95 | 0.77 | 0.08 | 0.60 |
| 119 | 13.43 | F 85% | 0.26 | 0.36 | 0.06 | 0.23 |
| 120 | 13.66 | F 65% | 2.16 | 0.33 | 0.32 | 0.94 |
| 121 | 13.91 | F 98% | 0.12 | 0.17 | 0.15 | 0.15 |
| 122 | 13.99 | V 40% | −0.17 | 1.39 | 0.35 | 0.52 |
| 123 | 14.21 | V 37% | 1.77 | 0.16 | −0.01 | 0.64 |
| 124 | 14.45 | F 95% | 0.08 | 0.14 | 0.61 | 0.28 |
| 125 | 14.61 | F 96% | −0.10 | 0.59 | 0.41 | 0.30 |
| 126 | 15.14 | F 100% | 0.54 | 0.55 | 0.18 | 0.42 |
| 127 | 15.26 | F 90% | −0.09 | 0.29 | 0.29 | 0.16 |
| 128 | 15.30 | F 83% | 2.12 | −0.71 | 0.00 | 0.47 |
| 129 | 15.38 | F 98% | 0.19 | 0.58 | 0.29 | 0.35 |
| 130 | 15.67 | F 81% | 0.71 | 0.69 | −0.05 | 0.45 |
| 131 | 15.79 | F 84% | 0.54 | 0.94 | −0.08 | 0.47 |
| 132 | 16.17 | F 79% | −0.95 | 2.36 | 0.67 | 0.69 |
| 133 | 16.52 | F 82% | 0.10 | 0.84 | 0.48 | 0.47 |
| 134 | 16.53 | F 96% | 0.26 | −0.05 | 0.18 | 0.13 |
| 135 | 16.88 | F 100% | 0.26 | 0.24 | 0.01 | 0.17 |
| 136 | 17.06 | F 82% | 1.43 | 0.10 | 0.71 | 0.74 |
| 137 | 17.38 | F 100% | 0.12 | 0.20 | 0.06 | 0.13 |
| 138 | 17.87 | F 99% | 0.29 | 0.26 | 0.27 | 0.27 |
| 139 | 17.97 | F 98% | 0.15 | 0.43 | 0.26 | 0.28 |
| 140 | 17.98 | F 81% | 0.08 | 0.17 | 0.24 | 0.16 |
| 141 | 18.79 | F 96% | 0.27 | 0.20 | 0.09 | 0.19 |
| 142 | 18.92 | F 59% | 0.11 | 1.04 | 0.31 | 0.49 |
| 143 | 18.95 | F 94% | 0.43 | −0.02 | 0.11 | 0.18 |
| 144 | 19.83 | F 61% | 1.06 | −0.21 | −0.11 | 0.25 |
| 145 | 20.62 | F 88% | 0.00 | −0.06 | 0.13 | 0.03 |
| 146 | 20.65 | F 98% | 0.00 | 0.05 | 0.03 | 0.02 |
| 147 | 20.76 | F 93% | 0.01 | 0.05 | 0.09 | 0.05 |
| 148 | 21.06 | F 100% | 0.12 | 0.19 | −0.04 | 0.09 |
| 149 | 21.91 | F 78% | −0.07 | −0.07 | 0.18 | 0.01 |
| 150 | 22.04 | F 76% | −0.07 | −0.03 | 0.15 | 0.02 |
| 151 | 22.57 | F 74% | −0.02 | −0.03 | −0.06 | −0.03 |
| 152 | 22.80 | F 79% | 0.01 | 0.00 | 0.04 | 0.02 |
| 153 | 22.85 | F 74% | 0.00 | −0.05 | 0.08 | 0.01 |
| 154 | 23.07 | F 66% | −0.01 | −0.02 | 0.10 | 0.02 |
| 155 | 23.28 | F 65% | 0.07 | 0.12 | 0.16 | 0.12 |
| 156 | 23.44 | F 61% | 0.08 | 0.07 | −0.01 | 0.05 |
| 157 | 23.49 | F 67% | 0.08 | 0.19 | 0.06 | 0.11 |
| 158 | 23.92 | F 62% | 0.00 | 0.07 | 0.01 | 0.03 |
| 159 | 24.30 | F 60% | 0.12 | 0.00 | 0.19 | 0.10 |
| 160 | 24.33 | F 65% | 0.03 | 0.18 | 0.02 | 0.08 |
| 161 | 24.46 | F 59% | 0.05 | 0.18 | 0.01 | 0.08 |
| 162 | 24.78 | F 58% | 0.06 | 0.11 | −0.02 | 0.05 |

Over the whole mesh, with the branches numbered by frequency at each wave vector:

| Branch | Range (THz) | Mean γ | Its standard deviation | Heat capacity at 300 K (k) | Mostly |
| --- | --- | --- | --- | --- | --- |
| 1 | 0.20 to 0.82 | 1.59 | 1.74 | 0.999 | F 69% |
| 2 | 0.35 to 1.01 | 2.02 | 0.91 | 0.999 | F 67% |
| 3 | 0.40 to 1.10 | 1.84 | 0.85 | 0.998 | F 65% |
| 4 | 0.57 to 1.13 | 2.07 | 0.71 | 0.998 | F 64% |
| 5 | 0.66 to 1.25 | 2.28 | 0.70 | 0.997 | F 63% |
| 6 | 0.80 to 1.29 | 2.40 | 0.53 | 0.997 | F 63% |
| 7 | 1.01 to 1.40 | 2.28 | 0.55 | 0.997 | F 64% |
| 8 | 1.09 to 1.46 | 2.13 | 0.64 | 0.996 | F 65% |
| 9 | 1.16 to 1.52 | 2.27 | 0.56 | 0.996 | F 67% |
| 10 | 1.35 to 1.59 | 2.04 | 0.70 | 0.995 | F 71% |
| 11 | 1.41 to 1.69 | 2.29 | 0.67 | 0.995 | F 71% |
| 12 | 1.52 to 1.82 | 2.06 | 0.57 | 0.994 | F 66% |
| 13 | 1.60 to 1.90 | 1.91 | 0.50 | 0.993 | F 64% |
| 14 | 1.71 to 2.00 | 1.66 | 0.45 | 0.992 | F 66% |
| 15 | 1.84 to 2.06 | 1.83 | 0.37 | 0.992 | F 75% |
| 16 | 1.97 to 2.10 | 2.03 | 0.35 | 0.991 | F 80% |
| 17 | 2.08 to 2.26 | 1.58 | 0.37 | 0.990 | F 80% |
| 18 | 2.10 to 2.33 | 1.45 | 0.34 | 0.989 | F 75% |
| 19 | 2.20 to 2.41 | 1.46 | 0.29 | 0.989 | F 75% |
| 20 | 2.31 to 2.59 | 1.32 | 0.40 | 0.988 | F 75% |
| 21 | 2.37 to 2.76 | 1.07 | 0.37 | 0.987 | F 73% |
| 22 | 2.48 to 2.88 | 1.11 | 0.30 | 0.986 | F 73% |
| 23 | 2.61 to 2.96 | 0.92 | 0.26 | 0.984 | F 71% |
| 24 | 2.65 to 3.00 | 1.03 | 0.35 | 0.983 | F 69% |
| 25 | 2.79 to 3.14 | 0.97 | 0.32 | 0.982 | F 72% |
| 26 | 2.85 to 3.20 | 1.09 | 0.32 | 0.982 | F 71% |
| 27 | 2.90 to 3.24 | 1.12 | 0.43 | 0.981 | F 69% |
| 28 | 2.96 to 3.26 | 0.82 | 0.33 | 0.980 | F 71% |
| 29 | 3.06 to 3.30 | 0.85 | 0.27 | 0.979 | F 70% |
| 30 | 3.12 to 3.38 | 0.92 | 0.28 | 0.978 | F 70% |
| 31 | 3.18 to 3.44 | 0.95 | 0.28 | 0.977 | F 71% |
| 32 | 3.34 to 3.53 | 1.04 | 0.23 | 0.975 | F 75% |
| 33 | 3.39 to 3.68 | 0.86 | 0.27 | 0.974 | F 76% |
| 34 | 3.54 to 3.72 | 0.85 | 0.21 | 0.972 | F 75% |
| 35 | 3.60 to 3.84 | 0.71 | 0.17 | 0.970 | F 79% |
| 36 | 3.73 to 3.96 | 0.75 | 0.23 | 0.969 | F 75% |
| 37 | 3.83 to 4.01 | 0.78 | 0.25 | 0.968 | F 77% |
| 38 | 3.91 to 4.10 | 0.69 | 0.20 | 0.967 | F 70% |
| 39 | 3.96 to 4.13 | 0.67 | 0.24 | 0.966 | F 72% |
| 40 | 4.04 to 4.19 | 0.72 | 0.19 | 0.965 | F 75% |
| 41 | 4.14 to 4.27 | 0.66 | 0.16 | 0.963 | F 81% |
| 42 | 4.20 to 4.36 | 0.75 | 0.22 | 0.962 | F 80% |
| 43 | 4.25 to 4.45 | 0.82 | 0.19 | 0.961 | F 82% |
| 44 | 4.33 to 4.57 | 0.82 | 0.25 | 0.959 | F 81% |
| 45 | 4.40 to 4.60 | 0.74 | 0.15 | 0.957 | F 78% |
| 46 | 4.50 to 4.71 | 0.69 | 0.13 | 0.956 | F 82% |
| 47 | 4.59 to 4.86 | 0.77 | 0.14 | 0.954 | F 77% |
| 48 | 4.70 to 4.92 | 0.79 | 0.20 | 0.953 | F 76% |
| 49 | 4.78 to 4.97 | 0.59 | 0.12 | 0.951 | F 71% |
| 50 | 4.84 to 5.03 | 0.61 | 0.19 | 0.949 | F 74% |
| 51 | 4.94 to 5.13 | 0.73 | 0.26 | 0.948 | F 72% |
| 52 | 5.03 to 5.21 | 0.51 | 0.14 | 0.946 | F 76% |
| 53 | 5.08 to 5.41 | 0.57 | 0.17 | 0.943 | F 71% |
| 54 | 5.18 to 5.45 | 0.50 | 0.17 | 0.942 | F 76% |
| 55 | 5.39 to 5.55 | 0.46 | 0.10 | 0.939 | F 87% |
| 56 | 5.45 to 5.79 | 0.45 | 0.10 | 0.936 | F 76% |
| 57 | 5.52 to 5.84 | 0.49 | 0.14 | 0.934 | F 71% |
| 58 | 5.72 to 5.97 | 0.48 | 0.19 | 0.930 | F 81% |
| 59 | 5.75 to 6.01 | 0.48 | 0.14 | 0.929 | F 76% |
| 60 | 5.92 to 6.12 | 0.40 | 0.09 | 0.927 | F 74% |
| 61 | 5.98 to 6.17 | 0.40 | 0.12 | 0.924 | F 83% |
| 62 | 6.11 to 6.30 | 0.40 | 0.11 | 0.922 | F 83% |
| 63 | 6.13 to 6.37 | 0.41 | 0.13 | 0.920 | F 81% |
| 64 | 6.19 to 6.46 | 0.43 | 0.12 | 0.919 | F 80% |
| 65 | 6.36 to 6.56 | 0.38 | 0.15 | 0.916 | F 80% |
| 66 | 6.41 to 6.69 | 0.32 | 0.12 | 0.913 | F 82% |
| 67 | 6.55 to 6.86 | 0.35 | 0.09 | 0.910 | F 82% |
| 68 | 6.59 to 6.92 | 0.40 | 0.09 | 0.908 | F 81% |
| 69 | 6.74 to 6.94 | 0.36 | 0.09 | 0.905 | F 83% |
| 70 | 6.83 to 7.05 | 0.36 | 0.12 | 0.903 | F 81% |
| 71 | 6.91 to 7.23 | 0.37 | 0.13 | 0.900 | F 79% |
| 72 | 7.00 to 7.34 | 0.38 | 0.15 | 0.898 | F 76% |
| 73 | 7.21 to 7.45 | 0.32 | 0.14 | 0.892 | F 75% |
| 74 | 7.37 to 7.57 | 0.42 | 0.16 | 0.889 | F 77% |
| 75 | 7.47 to 7.67 | 0.34 | 0.18 | 0.887 | F 79% |
| 76 | 7.51 to 7.79 | 0.36 | 0.15 | 0.884 | F 81% |
| 77 | 7.64 to 7.84 | 0.31 | 0.10 | 0.881 | F 82% |
| 78 | 7.70 to 7.90 | 0.25 | 0.07 | 0.879 | F 85% |
| 79 | 7.79 to 7.98 | 0.24 | 0.07 | 0.878 | F 85% |
| 80 | 7.87 to 8.10 | 0.32 | 0.09 | 0.875 | F 87% |
| 81 | 7.94 to 8.18 | 0.32 | 0.08 | 0.872 | F 82% |
| 82 | 8.01 to 8.26 | 0.34 | 0.09 | 0.869 | F 81% |
| 83 | 8.12 to 8.28 | 0.34 | 0.11 | 0.867 | F 82% |
| 84 | 8.25 to 8.39 | 0.34 | 0.07 | 0.865 | F 84% |
| 85 | 8.34 to 8.48 | 0.35 | 0.11 | 0.861 | F 87% |
| 86 | 8.37 to 8.59 | 0.34 | 0.14 | 0.859 | F 87% |
| 87 | 8.53 to 9.08 | 0.55 | 0.17 | 0.850 | F 82% |
| 88 | 8.67 to 9.25 | 0.33 | 0.30 | 0.843 | F 77% |
| 89 | 9.07 to 9.28 | 0.27 | 0.37 | 0.837 | F 84% |
| 90 | 9.20 to 9.42 | 0.17 | 0.16 | 0.835 | F 82% |
| 91 | 9.25 to 9.46 | 0.20 | 0.16 | 0.833 | F 81% |
| 92 | 9.25 to 9.54 | 0.29 | 0.20 | 0.831 | F 81% |
| 93 | 9.34 to 9.59 | 0.39 | 0.20 | 0.828 | F 82% |
| 94 | 9.44 to 9.69 | 0.36 | 0.24 | 0.825 | F 79% |
| 95 | 9.46 to 9.72 | 0.33 | 0.23 | 0.824 | F 80% |
| 96 | 9.55 to 9.82 | 0.29 | 0.14 | 0.822 | F 80% |
| 97 | 9.59 to 9.89 | 0.34 | 0.16 | 0.820 | F 81% |
| 98 | 9.66 to 9.98 | 0.26 | 0.11 | 0.818 | F 81% |
| 99 | 9.74 to 10.12 | 0.35 | 0.17 | 0.816 | F 82% |
| 100 | 9.77 to 10.21 | 0.55 | 0.25 | 0.813 | F 87% |
| 101 | 9.78 to 10.36 | 0.47 | 0.25 | 0.811 | F 86% |
| 102 | 9.85 to 10.42 | 0.40 | 0.23 | 0.808 | F 87% |
| 103 | 10.11 to 10.44 | 0.39 | 0.23 | 0.804 | F 89% |
| 104 | 10.13 to 10.62 | 0.44 | 0.31 | 0.800 | F 91% |
| 105 | 10.28 to 10.67 | 0.34 | 0.20 | 0.798 | F 88% |
| 106 | 10.36 to 10.71 | 0.42 | 0.28 | 0.795 | F 91% |
| 107 | 10.44 to 10.82 | 0.40 | 0.14 | 0.792 | F 89% |
| 108 | 10.52 to 10.91 | 0.53 | 0.25 | 0.789 | F 87% |
| 109 | 10.59 to 10.93 | 0.58 | 0.31 | 0.787 | F 86% |
| 110 | 10.64 to 11.07 | 0.61 | 0.17 | 0.782 | F 81% |
| 111 | 10.84 to 11.15 | 0.45 | 0.24 | 0.778 | F 81% |
| 112 | 11.09 to 11.32 | 0.50 | 0.21 | 0.771 | F 85% |
| 113 | 11.22 to 11.41 | 0.60 | 0.21 | 0.766 | F 80% |
| 114 | 11.38 to 11.69 | 0.59 | 0.13 | 0.759 | F 76% |
| 115 | 11.45 to 12.51 | 0.84 | 0.09 | 0.745 | F 67% |
| 116 | 11.68 to 12.73 | 0.64 | 0.11 | 0.735 | F 79% |
| 117 | 11.73 to 13.24 | 0.86 | 0.12 | 0.727 | F 67% |
| 118 | 11.83 to 13.38 | 0.64 | 0.12 | 0.712 | F 66% |
| 119 | 12.01 to 13.48 | 0.68 | 0.22 | 0.707 | F 65% |
| 120 | 12.16 to 13.62 | 0.64 | 0.29 | 0.702 | F 74% |
| 121 | 12.86 to 13.83 | 0.56 | 0.26 | 0.693 | F 76% |
| 122 | 13.12 to 13.98 | 0.40 | 0.14 | 0.685 | F 70% |
| 123 | 13.56 to 14.21 | 0.35 | 0.15 | 0.672 | F 80% |
| 124 | 13.93 to 14.47 | 0.34 | 0.13 | 0.663 | F 79% |
| 125 | 14.49 to 14.83 | 0.29 | 0.02 | 0.644 | F 95% |
| 126 | 15.12 to 15.19 | 0.28 | 0.10 | 0.626 | F 92% |
| 127 | 15.16 to 15.32 | 0.36 | 0.07 | 0.623 | F 92% |
| 128 | 15.24 to 15.48 | 0.38 | 0.13 | 0.619 | F 90% |
| 129 | 15.41 to 15.85 | 0.50 | 0.05 | 0.608 | F 86% |
| 130 | 15.61 to 16.15 | 0.40 | 0.07 | 0.598 | F 86% |
| 131 | 15.81 to 16.19 | 0.34 | 0.10 | 0.594 | F 88% |
| 132 | 16.13 to 16.37 | 0.35 | 0.17 | 0.587 | F 88% |
| 133 | 16.28 to 16.98 | 0.51 | 0.07 | 0.576 | F 83% |
| 134 | 16.65 to 17.37 | 0.24 | 0.05 | 0.554 | F 89% |
| 135 | 16.84 to 17.65 | 0.24 | 0.08 | 0.546 | F 88% |
| 136 | 17.15 to 17.90 | 0.28 | 0.09 | 0.536 | F 86% |
| 137 | 17.42 to 18.20 | 0.26 | 0.07 | 0.528 | F 89% |
| 138 | 17.60 to 18.38 | 0.29 | 0.06 | 0.523 | F 89% |
| 139 | 17.91 to 18.53 | 0.26 | 0.04 | 0.515 | F 89% |
| 140 | 18.02 to 18.77 | 0.27 | 0.05 | 0.509 | F 85% |
| 141 | 18.70 to 18.95 | 0.24 | 0.02 | 0.494 | F 91% |
| 142 | 18.81 to 18.98 | 0.23 | 0.03 | 0.491 | F 93% |
| 143 | 18.95 to 19.74 | 0.41 | 0.05 | 0.479 | F 63% |
| 144 | 19.88 to 20.67 | 0.15 | 0.08 | 0.441 | F 74% |
| 145 | 20.61 to 20.77 | 0.04 | 0.02 | 0.431 | F 90% |
| 146 | 20.65 to 20.80 | 0.05 | 0.02 | 0.430 | F 95% |
| 147 | 20.73 to 21.01 | 0.09 | 0.04 | 0.427 | F 86% |
| 148 | 21.06 to 21.28 | 0.10 | 0.01 | 0.416 | F 98% |
| 149 | 21.92 to 22.07 | 0.02 | 0.00 | 0.390 | F 77% |
| 150 | 22.02 to 22.14 | 0.02 | 0.00 | 0.387 | F 76% |
| 151 | 22.54 to 22.75 | −0.03 | 0.01 | 0.371 | F 74% |
| 152 | 22.68 to 22.89 | 0.00 | 0.02 | 0.366 | F 72% |
| 153 | 22.80 to 23.02 | 0.02 | 0.01 | 0.363 | F 72% |
| 154 | 22.85 to 23.31 | 0.02 | 0.02 | 0.358 | F 71% |
| 155 | 23.19 to 23.44 | 0.08 | 0.04 | 0.350 | F 65% |
| 156 | 23.29 to 23.64 | 0.09 | 0.05 | 0.347 | F 64% |
| 157 | 23.35 to 23.99 | 0.09 | 0.04 | 0.341 | F 64% |
| 158 | 23.61 to 24.10 | 0.06 | 0.03 | 0.334 | F 62% |
| 159 | 24.05 to 24.53 | 0.08 | 0.03 | 0.324 | F 63% |
| 160 | 24.17 to 24.60 | 0.10 | 0.02 | 0.321 | F 63% |
| 161 | 24.35 to 24.84 | 0.08 | 0.01 | 0.314 | F 60% |
| 162 | 24.73 to 25.15 | 0.06 | 0.01 | 0.306 | F 58% |

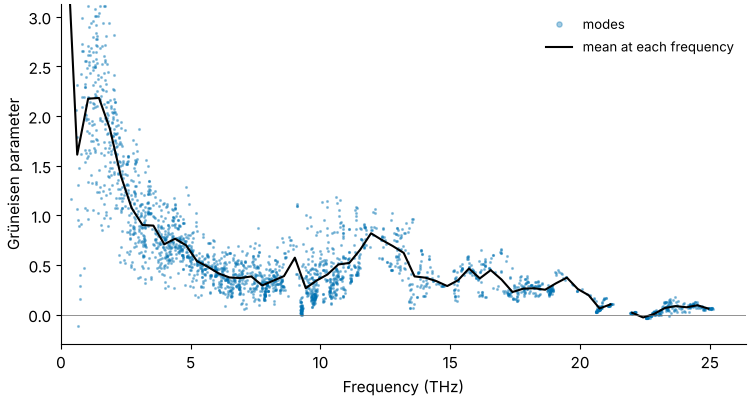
The volume Grüneisen parameters of 2,500 modes of F1 picked at random from the mesh, of which 9 lie outside the plot. A positive one softens as the crystal swells. Modes with a negative one hold 0.7% of the heat capacity at 300 K.

#### Expansion to first order

Warming at a fixed cell builds up a thermal pressure, positive in compression, whose slope with temperature is Σ c·γᵢ/V over the modes, where c is a mode's heat capacity. Letting the cell yield turns that into α = S·Σ c·γ/V. At 300 K, Cv = 2.3868 k per atom and V = 14.435 Å³ per atom, so Cv/V = 2.2829 MPa/K.

| Direction | γ, weighted by heat capacity | Thermal pressure's slope (MPa/K) | α (10⁻⁶/K) |
| --- | --- | --- | --- |
| xx | 0.839 | 1.914 | 31.38 |
| yy | 0.649 | 1.482 | 18.01 |
| zz | 0.677 | 1.545 | 43.34 |
| yz | −0.048 | −0.110 | 0.33 |
| xz | −0.088 | −0.201 | −49.05 |
| xy | 0.089 | 0.204 | 38.08 |

The first three add up to a volume coefficient of 92.7×10⁻⁶/K, and the shears are engineering strains. The tensor's principal values are −1.2, 28.2, 65.7×10⁻⁶/K. Zero-point motion alone swells the static cell by 1.15% in volume. The heat capacity at constant pressure adds T·V·α·C·α, which is 0.0537 k per atom at 300 K.

| T (K) | γ = αBV/Cv | α along a (10⁻⁶/K) | along b | along c | α volume | Volume over the static one (%) | Cp (J/(K mol of atoms)) |
| --- | --- | --- | --- | --- | --- | --- | --- |
| 30 | 2.133 | 8.99 | −1.19 | 25.00 | 33.23 | 1.194 | 2.457 |
| 40 | 1.842 | 11.84 | −0.04 | 29.99 | 42.41 | 1.232 | 3.636 |
| 50 | 1.628 | 14.22 | 1.10 | 33.43 | 49.50 | 1.278 | 4.804 |
| 75 | 1.292 | 18.72 | 3.67 | 38.38 | 61.78 | 1.419 | 7.575 |
| 100 | 1.105 | 21.97 | 5.89 | 40.87 | 69.89 | 1.584 | 10.032 |
| 125 | 0.992 | 24.43 | 7.77 | 42.31 | 75.76 | 1.766 | 12.137 |
| 150 | 0.917 | 26.33 | 9.31 | 43.25 | 80.21 | 1.961 | 13.923 |
| 200 | 0.824 | 28.95 | 11.58 | 44.45 | 86.34 | 2.379 | 16.733 |
| 250 | 0.770 | 30.58 | 13.06 | 45.20 | 90.20 | 2.821 | 18.782 |
| 300 | 0.735 | 31.64 | 14.04 | 45.70 | 92.73 | 3.279 | 20.292 |
| 350 | 0.711 | 32.35 | 14.71 | 46.04 | 94.46 | 3.747 | 21.421 |
| 400 | 0.695 | 32.85 | 15.19 | 46.29 | 95.69 | 4.223 | 22.283 |
| 450 | 0.683 | 33.22 | 15.54 | 46.48 | 96.58 | 4.703 | 22.956 |
| 500 | 0.674 | 33.49 | 15.80 | 46.62 | 97.25 | 5.188 | 23.494 |

Under 30 K the mesh is too coarse for the few modes that count. By 600 K the strain from warming has passed 1.7% in the mean or 3% in one direction, and a theory of first order gives no value.

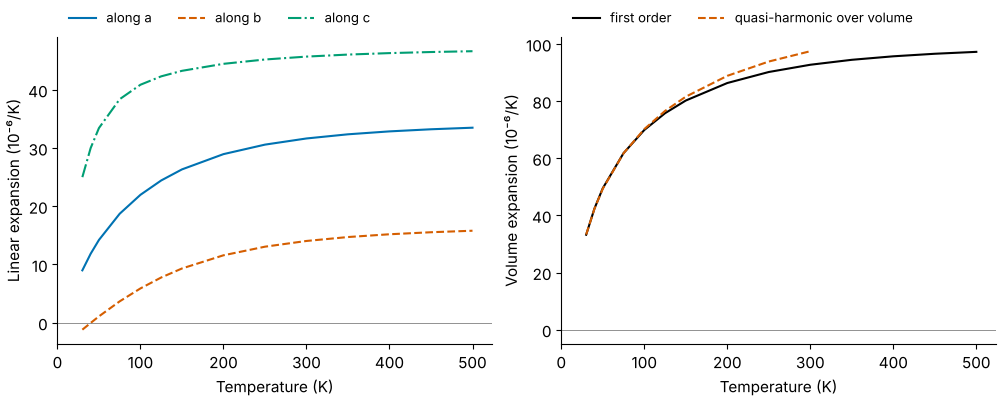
The coefficients of thermal expansion of F1, along the conventional cell's axes to first order (left) and of its volume (right). The first-order curves end before the strain from warming passes 1.7% in the mean or 3% in one direction. The quasi-harmonic curve ends where its least free energy leaves the volumes in the fit, or at 1,000 K.

#### The quasi-harmonic approximation over volume

At each of these volumes the cell's shape and the atoms were relaxed in the static potential, and the phonons were calculated again. Energies are in meV per atom, the static one being measured from the static minimum.

| Change (%) | Volume (Å³/atom) | Static energy | Static pressure (GPa) | Lowest mode (THz) | Mean (THz) | Phonons' free energy at 0 K | 300 K | 600 K | 900 K | In the fit |
| --- | --- | --- | --- | --- | --- | --- | --- | --- | --- | --- |
| −3.5 | 13.929 | 1.14 | 0.769 | 0.23 | 9.723 | 60.32 | 22.86 | −77.70 | −215.55 | yes |
| −2.0 | 14.146 | 0.35 | 0.404 | 0.21 | 9.669 | 59.98 | 21.99 | −79.33 | −217.96 | yes |
| −1.0 | 14.290 | 0.08 | 0.191 | 0.21 | 9.635 | 59.77 | 21.43 | −80.36 | −219.49 | yes |
| 0.0 | 14.435 | 0.00 | 0.000 | 0.19 | 9.604 | 59.58 | 20.90 | −81.36 | −220.97 | yes |
| 1.0 | 14.579 | 0.08 | −0.171 | 0.18 | 9.575 | 59.40 | 20.40 | −82.31 | −222.37 | yes |
| 2.0 | 14.723 | 0.30 | −0.321 | 0.18 | 9.548 | 59.23 | 19.91 | −83.23 | −223.74 | yes |
| 3.5 | 14.940 | 0.87 | −0.510 | 0.15 | 9.513 | 59.01 | 19.22 | −84.54 | −225.68 | yes |
| 5.0 | 15.156 | 1.66 | −0.656 | 0.05 | 9.483 | 58.83 | 18.59 | −85.72 | −227.43 | no |
| 7.0 | 15.445 | 2.97 | −0.787 | 0.16i | 9.452 | 58.64 | 17.85 | −87.15 | −229.56 | no |
| 9.5 | 15.806 | 4.84 | −0.853 | 0.24i | 9.431 | 58.51 | 17.29 | −88.19 | −231.07 | no |

Modes that are imaginary or under 0.1 THz are left out of the sums, and take their entropy with them. So the fit uses the longest run of volumes round the static one in which a real lowest mode keeps a third of its frequency, the share that is left out changes by under 0.05%, the cell relaxed, and the results lie on smooth curves.

The static energy is fitted by a third-order Birch–Murnaghan curve, which gives the calculated pressures within 0.01 GPa, and the phonons' free energy by a parabola, which misses it at 300 K by at most 0.005 meV per atom. Their sum F is least at the equilibrium volume. There B = V·∂²F/∂V², α = (∂s/∂V)/B with s the entropy, and Cp = Cv + T·V·B·α².

| T (K) | Volume (Å³/atom) | B (GPa) | α volume (10⁻⁶/K) | The same to first order | Cp (J/(K mol of atoms)) |
| --- | --- | --- | --- | --- | --- |
| 0 | 14.5964 | 17.6 | 0.0 | 0.0 | 0.000 |
| 50 | 14.6149 | 17.3 | 49.3 | 49.5 | 4.858 |
| 75 | 14.6353 | 17.0 | 61.7 | 61.8 | 7.625 |
| 100 | 14.6596 | 16.8 | 70.2 | 69.9 | 10.079 |
| 125 | 14.6866 | 16.5 | 76.6 | 75.8 | 12.181 |
| 150 | 14.7157 | 16.3 | 81.6 | 80.2 | 13.963 |
| 200 | 14.7788 | 15.8 | 88.9 | 86.3 | 16.759 |
| 250 | 14.8465 | 15.3 | 93.9 | 90.2 | 18.790 |
| 300 | 14.9178 | 14.8 | 97.5 | 92.7 | 20.280 |

By 350 K the least free energy has left the volumes in the fit, and no value is given.

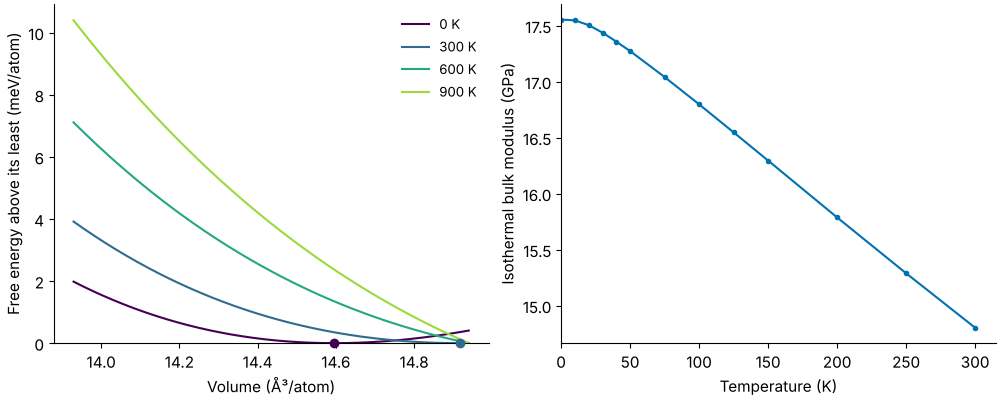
The fitted quasi-harmonic free energy of F1 against volume, each curve measured from its own lowest value, with a dot on each minimum that lies inside the range (left). The bulk modulus is the curvature at the minimum (right).

#### Error bars

The first-order calculation was repeated with a supercell of 1188 atoms, a mesh of 6×6×4 and strains of ±1.0%. Its lowest mode is 0.14i THz. At 300 K the two runs give the following.

| Run | α along a (10⁻⁶/K) | along b | along c | α volume | γ = αBV/Cv | Static B (GPa) | Cp (J/(K mol of atoms)) | Entropy (J/(K mol of atoms)) |
| --- | --- | --- | --- | --- | --- | --- | --- | --- |
| Main | 31.64 | 14.04 | 45.70 | 92.73 | 0.73 | 18.09 | 20.29 | 24.65 |
| Repeated | 32.55 | 19.64 | 43.71 | 97.95 | 0.78 | 18.14 | 20.34 | 24.65 |

The fit over volume was repeated without an outer volume.

| Fit | B (GPa) | α volume (10⁻⁶/K) |
| --- | --- | --- |
| All volumes | 14.80 | 97.47 |
| Without the smallest | 14.60 | 99.01 |

| Value | Source | Arithmetic | Change |
| --- | --- | --- | --- |
| Volume expansion, first order (10⁻⁶/K) | supercell, mesh and strain | 97.95 − 92.73 | 5.22 |
| Volume expansion, first order (10⁻⁶/K) | the two theories | 97.47 − 92.73 | 4.74 |
| Volume expansion, quasi-harmonic over volume (10⁻⁶/K) | the two theories | 92.73 − 97.47 | −4.74 |
| Volume expansion, quasi-harmonic over volume (10⁻⁶/K) | the fit's range | 99.01 − 97.47 | 1.54 |
| Grüneisen parameter, αBV/Cv | supercell, mesh and strain | 0.78 − 0.73 | 0.05 |
| Grüneisen parameter, αBV/Cv | the two theories | 4.74 × 0.0079, which is BV/Cv in 10⁶ K | 0.04 |
| Cp (J/(K mol of atoms)) | supercell, mesh and strain | 20.34 − 20.29 | 0.05 |
| Cp (J/(K mol of atoms)) | the expansion's bar | 2 × 7.05/95.11 × 0.45, which is Cp − Cv; 95.11 is the sum of the principal expansions without their signs | 0.07 |
| Vibrational entropy (J/(K mol of atoms)) | supercell, mesh and strain | 24.65 − 24.65 | 0.00 |
| Static bulk modulus (GPa) | supercell, mesh and strain | 18.14 − 18.09 | 0.05 |
| Bulk modulus, quasi-harmonic over volume (GPa) | the fit's range | 14.60 − 14.80 | −0.20 |

A value's bar is the root of the sum of the squares of its changes, and at least one in the last place that is printed.

### The polymorph's values

| At 300 K | Value | Error bar | The bar covers |
| --- | --- | --- | --- |
| Volume expansion, first order (10⁻⁶/K) | 92.7 | ±7.1 | supercell, mesh and strain; the two theories |
| Volume expansion, quasi-harmonic over volume (10⁻⁶/K) | 97.5 | ±5.0 | the two theories; the fit's range |
| Grüneisen parameter, αBV/Cv | 0.73 | ±0.06 | supercell, mesh and strain; the two theories |
| Cp (J/(K mol of atoms)) | 20.29 | ±0.09 | supercell, mesh and strain; the expansion's bar |
| Vibrational entropy (J/(K mol of atoms)) | 24.65 | ±0.01 | supercell, mesh and strain |
| Static bulk modulus (GPa) | 18.1 | ±0.1 | supercell, mesh and strain |
| Bulk modulus, quasi-harmonic over volume (GPa) | 14.8 | ±0.2 | the fit's range |
| Cp (J/(g K)) | 0.668 | ±0.003 | supercell, mesh and strain; the expansion's bar |
| Debye temperature of the hot limit, from the mean square frequency (K) | 724 | not calculated | nothing |

The linear expansion of F1 at 300 K, to first order and in 10⁻⁶/K, is:

| Run | Along a | Along b | Along c | Least principal value | Middle | Greatest |
| --- | --- | --- | --- | --- | --- | --- |
| Main | 31.6 | 14.0 | 45.7 | −1.2 | 28.2 | 65.7 |
| Repeated with other settings | 32.6 | 19.6 | 43.7 | 0.1 | 33.1 | 64.7 |

As a test, six supercells were drawn from the harmonic phonons' own distribution of displacements, with zero-point motion. This is the rms force that the harmonic constants miss in them, as a share of the whole, at the first of 100, 300 and 600 K where it passes 40%. The test's supercell is smaller than the phonons', and has harmonic constants of its own. A large share need not shift an element's mean frequency much.

| T (K) | All atoms of F1 | F | V | Mn | Pd |
| --- | --- | --- | --- | --- | --- |
| 300 | 40% | 46% | 34% | 27% | 24% |

No bar covers anharmonicity beyond the quasi-harmonic level or the functional's error. The potential has no spins, so magnetic order, its heat capacity and its coupling to the lattice are left out. In F1 40% of the rms force at 300 K isn't harmonic, so its values at that temperature and above are rough. No separate long-range electric term is added to the phonons, so the splitting of longitudinal from transverse optical modes is missing at Γ and rough near it. Values above room temperature assume that the phase survives.

## Thermal conductivity of the lattice of polymorph F1

The phonons here are calculated in the learned interatomic potential that was used for the structure search.

Phonons carry heat in two ways. Each mode travels as a particle until it is scattered, which gives κ = Σ c·v·v·τ/V from its heat capacity c, group velocity v and lifetime τ. Where branches lie closer together than their widths, heat also passes between them like a wave. That second part, the coherence, comes from the terms of the Green–Kubo formula that join two different branches at one wave vector, each weighted by a Lorentzian of their difference in frequency with the sum of their widths. It is negligible in simple crystals, but its share grows with temperature, and it can dominate in large or soft cells. Both need the modes' widths, and so the cubic part of the energy.

Polymorph F1's values are those of ordering F1-2 (P-1, 54 atoms) alone. It stands for 100% of the weight at 300 K, which is its own and that of any other orderings that weren't calculated and are assigned to it. It is periodic, so disorder among the sites isn't included.

### Polymorph F1

The structure (54 atoms in the primitive cell) is at rest in the potential, and its harmonic constants come from a supercell of 3024 atoms.

#### How anharmonic it is

Six supercells were drawn at each temperature from the harmonic phonons' own distribution of displacements, with zero-point motion and without modes under 0.3 THz. The measure is the rms of the force that the harmonic constants miss, over the rms of the whole force. The test's supercell is smaller than the phonons', and has harmonic constants of its own. Perturbation theory is taken here to be rough where that passes 0.4.

| T (K) | All atoms | F | V | Mn | Pd |
| --- | --- | --- | --- | --- | --- |
| 100 | 0.223 | 0.231 | 0.216 | 0.213 | 0.199 |
| 300 | 0.401 | 0.456 | 0.338 | 0.270 | 0.242 |
| 600 | 0.608 | 0.674 | 0.522 | 0.428 | 0.329 |

#### Third-order force constants

Each atom of the primitive cell was moved by ±0.03 Å along each axis, together with each atom within 5.54 Å of it, in a supercell of 216 atoms. That took 100,224 supercells. From the force F on a third atom, Φ = −[F(+,+) − F(+,−) − F(−,+) + F(−,−)]/(4h²), where h is the step. The constants were kept for the 69,120 ordered sets of three atoms, the first in the primitive cell, that all lie within that range of one another. They should not depend on the order of the three, and averaging over the orders changed them by 0.30%. They should also sum to zero over any one atom, since moving the whole crystal costs nothing. The cut-off breaks that rule slightly, and restoring it changed them by 0.68%.

#### Widths

A mode decays into two others, or merges with one, at a rate given by the golden rule, and its width is that rate over 2π. The sum runs over a mesh of 75 wave vectors, of which 38 are distinct, with tetrahedra for the conservation of energy. Natural isotopes add a width that doesn't depend on temperature. Widths here are full widths in THz, and a lifetime is τ = 1/(2π × width). These are the optical modes at Γ. The rule fails for a mode that is wider than its frequency, and overstates the isotopes' width in a flat branch. No separate long-range electric term is added to the phonons, so the splitting of longitudinal from transverse optical modes is missing at Γ and rough near it.

| Mode | THz | Width at 100 K | 300 K | 600 K | From isotopes | Lifetime at 300 K (ps) |
| --- | --- | --- | --- | --- | --- | --- |
| 4 | 0.50 | 0.0122 | 0.0383 | 0.0771 | 0.0000 | 4.15 |
| 5 | 0.58 | 0.0076 | 0.0242 | 0.0487 | 0.0000 | 6.58 |
| 6 | 0.82 | 0.0582 | 0.1879 | 0.3794 | 0.0000 | 0.847 |
| 7 | 1.05 | 0.0160 | 0.0527 | 0.1065 | 0.0000 | 3.02 |
| 8 | 1.06 | 0.0198 | 0.0651 | 0.1319 | 0.0000 | 2.45 |
| 9 | 1.33 | 0.0248 | 0.0803 | 0.1621 | 0.0001 | 1.98 |
| 10 | 1.37 | 0.0627 | 0.1956 | 0.3934 | 0.0000 | 0.814 |
| 11 | 1.46 | 0.0349 | 0.1123 | 0.2265 | 0.0000 | 1.42 |
| 12 | 1.55 | 0.0498 | 0.1587 | 0.3200 | 0.0000 | 1.00 |
| 13 | 1.62 | 0.0447 | 0.1437 | 0.2901 | 0.0000 | 1.11 |
| 14 | 1.69 | 0.0323 | 0.1049 | 0.2121 | 0.0000 | 1.52 |
| 15 | 1.98 | 0.0709 | 0.2281 | 0.4607 | 0.0000 | 0.698 |
| 16 | 2.01 | 0.0685 | 0.2185 | 0.4409 | 0.0000 | 0.728 |
| 17 | 2.24 | 0.0722 | 0.2274 | 0.4580 | 0.0000 | 0.700 |
| 18 | 2.25 | 0.0623 | 0.2049 | 0.4154 | 0.0000 | 0.777 |
| 19 | 2.40 | 0.0334 | 0.1145 | 0.2332 | 0.0000 | 1.39 |
| 20 | 2.49 | 0.0521 | 0.1885 | 0.3885 | 0.0000 | 0.844 |
| 21 | 2.50 | 0.0737 | 0.2331 | 0.4698 | 0.0000 | 0.683 |
| 22 | 2.69 | 0.0796 | 0.2635 | 0.5346 | 0.0000 | 0.604 |
| 23 | 2.70 | 0.0164 | 0.0576 | 0.1183 | 0.0006 | 2.74 |
| 24 | 2.86 | 0.0543 | 0.1841 | 0.3751 | 0.0000 | 0.864 |
| 25 | 2.89 | 0.0564 | 0.1812 | 0.3666 | 0.0003 | 0.877 |
| 26 | 2.90 | 0.0227 | 0.0772 | 0.1571 | 0.0014 | 2.02 |
| 27 | 2.99 | 0.0335 | 0.1086 | 0.2203 | 0.0007 | 1.46 |
| 28 | 3.05 | 0.0496 | 0.1638 | 0.3323 | 0.0002 | 0.971 |
| 29 | 3.12 | 0.0181 | 0.0608 | 0.1242 | 0.0009 | 2.58 |
| 30 | 3.16 | 0.0806 | 0.2642 | 0.5369 | 0.0003 | 0.602 |
| 31 | 3.16 | 0.0557 | 0.1826 | 0.3709 | 0.0007 | 0.868 |
| 32 | 3.31 | 0.0616 | 0.2142 | 0.4401 | 0.0000 | 0.743 |
| 33 | 3.36 | 0.1032 | 0.3427 | 0.6988 | 0.0000 | 0.464 |
| 34 | 3.54 | 0.0823 | 0.2757 | 0.5645 | 0.0000 | 0.577 |
| 35 | 3.59 | 0.0860 | 0.3003 | 0.6159 | 0.0002 | 0.530 |
| 36 | 3.70 | 0.0699 | 0.2488 | 0.5129 | 0.0000 | 0.640 |
| 37 | 3.98 | 0.0290 | 0.1243 | 0.2632 | 0.0008 | 1.27 |
| 38 | 4.00 | 0.0816 | 0.2772 | 0.5673 | 0.0000 | 0.574 |
| 39 | 4.02 | 0.0681 | 0.2492 | 0.5167 | 0.0003 | 0.638 |
| 40 | 4.13 | 0.0150 | 0.0583 | 0.1219 | 0.0015 | 2.66 |
| 41 | 4.17 | 0.0915 | 0.3268 | 0.6746 | 0.0000 | 0.487 |
| 42 | 4.21 | 0.0691 | 0.2394 | 0.4914 | 0.0000 | 0.665 |
| 43 | 4.34 | 0.0623 | 0.2277 | 0.4718 | 0.0000 | 0.699 |
| 44 | 4.36 | 0.0742 | 0.2631 | 0.5412 | 0.0000 | 0.605 |
| 45 | 4.54 | 0.0779 | 0.3214 | 0.6781 | 0.0001 | 0.495 |
| 46 | 4.55 | 0.0672 | 0.2611 | 0.5477 | 0.0023 | 0.604 |
| 47 | 4.58 | 0.0899 | 0.3114 | 0.6393 | 0.0000 | 0.511 |
| 48 | 4.76 | 0.0749 | 0.2680 | 0.5537 | 0.0000 | 0.594 |
| 49 | 4.81 | 0.0607 | 0.2424 | 0.5111 | 0.0002 | 0.656 |
| 50 | 4.84 | 0.0731 | 0.2615 | 0.5434 | 0.0003 | 0.608 |
| 51 | 4.94 | 0.0344 | 0.1394 | 0.3022 | 0.0007 | 1.14 |
| 52 | 5.03 | 0.0926 | 0.3185 | 0.6535 | 0.0000 | 0.500 |
| 53 | 5.31 | 0.0452 | 0.1603 | 0.3309 | 0.0007 | 0.988 |
| 54 | 5.36 | 0.0672 | 0.2350 | 0.4849 | 0.0006 | 0.676 |
| 55 | 5.45 | 0.0685 | 0.2654 | 0.5530 | 0.0000 | 0.600 |
| 56 | 5.64 | 0.0721 | 0.2687 | 0.5584 | 0.0007 | 0.591 |
| 57 | 5.70 | 0.0397 | 0.1408 | 0.2931 | 0.0029 | 1.11 |
| 58 | 5.84 | 0.0964 | 0.3354 | 0.6909 | 0.0000 | 0.475 |
| 59 | 5.85 | 0.1147 | 0.4023 | 0.8289 | 0.0000 | 0.396 |
| 60 | 6.03 | 0.0913 | 0.3274 | 0.6801 | 0.0001 | 0.486 |
| 61 | 6.08 | 0.0917 | 0.3406 | 0.7088 | 0.0000 | 0.467 |
| 62 | 6.09 | 0.0704 | 0.2592 | 0.5390 | 0.0000 | 0.614 |
| 63 | 6.30 | 0.0957 | 0.3316 | 0.6802 | 0.0001 | 0.480 |
| 64 | 6.46 | 0.0962 | 0.3526 | 0.7318 | 0.0000 | 0.451 |
| 65 | 6.46 | 0.0459 | 0.1710 | 0.3549 | 0.0003 | 0.929 |
| 66 | 6.65 | 0.0602 | 0.2164 | 0.4496 | 0.0001 | 0.735 |
| 67 | 6.86 | 0.0959 | 0.3574 | 0.7504 | 0.0000 | 0.445 |
| 68 | 6.93 | 0.1069 | 0.3409 | 0.6972 | 0.0002 | 0.467 |
| 69 | 6.94 | 0.0728 | 0.2429 | 0.4989 | 0.0002 | 0.655 |
| 70 | 7.00 | 0.0841 | 0.2883 | 0.5951 | 0.0001 | 0.552 |
| 71 | 7.04 | 0.1150 | 0.3802 | 0.7799 | 0.0000 | 0.419 |
| 72 | 7.17 | 0.0776 | 0.2666 | 0.5535 | 0.0000 | 0.597 |
| 73 | 7.46 | 0.1243 | 0.4130 | 0.8492 | 0.0000 | 0.385 |
| 74 | 7.47 | 0.0872 | 0.2701 | 0.5502 | 0.0002 | 0.589 |
| 75 | 7.56 | 0.0460 | 0.1553 | 0.3214 | 0.0003 | 1.02 |
| 76 | 7.57 | 0.1352 | 0.4532 | 0.9420 | 0.0000 | 0.351 |
| 77 | 7.67 | 0.0344 | 0.1178 | 0.2435 | 0.0006 | 1.34 |
| 78 | 7.73 | 0.1058 | 0.3427 | 0.7052 | 0.0000 | 0.464 |
| 79 | 7.85 | 0.0924 | 0.2956 | 0.6055 | 0.0002 | 0.538 |
| 80 | 7.93 | 0.0969 | 0.3306 | 0.6867 | 0.0001 | 0.481 |
| 81 | 7.94 | 0.1016 | 0.3132 | 0.6416 | 0.0000 | 0.508 |
| 82 | 8.28 | 0.1556 | 0.4629 | 0.9391 | 0.0000 | 0.344 |
| 83 | 8.28 | 0.1673 | 0.5207 | 1.0659 | 0.0000 | 0.306 |
| 84 | 8.32 | 0.0855 | 0.2684 | 0.5501 | 0.0000 | 0.593 |
| 85 | 8.32 | 0.1402 | 0.4623 | 0.9684 | 0.0000 | 0.344 |
| 86 | 8.40 | 0.0701 | 0.2194 | 0.4486 | 0.0000 | 0.725 |
| 87 | 8.53 | 0.0659 | 0.2150 | 0.4425 | 0.0000 | 0.740 |
| 88 | 8.79 | 0.0427 | 0.1361 | 0.2791 | 0.0000 | 1.17 |
| 89 | 9.01 | 0.1366 | 0.4025 | 0.8095 | 0.0000 | 0.395 |
| 90 | 9.20 | 0.1049 | 0.2990 | 0.6021 | 0.0000 | 0.532 |
| 91 | 9.24 | 0.1146 | 0.3440 | 0.6999 | 0.0000 | 0.463 |
| 92 | 9.25 | 0.0522 | 0.1547 | 0.3138 | 0.0000 | 1.03 |
| 93 | 9.31 | 0.1137 | 0.3452 | 0.6984 | 0.0000 | 0.461 |
| 94 | 9.39 | 0.1631 | 0.4679 | 0.9390 | 0.0000 | 0.340 |
| 95 | 9.49 | 0.0948 | 0.2702 | 0.5452 | 0.0000 | 0.589 |
| 96 | 9.56 | 0.1317 | 0.3562 | 0.7122 | 0.0001 | 0.447 |
| 97 | 9.58 | 0.1197 | 0.3531 | 0.7167 | 0.0000 | 0.451 |
| 98 | 9.66 | 0.0857 | 0.2521 | 0.5137 | 0.0000 | 0.631 |
| 99 | 9.75 | 0.0833 | 0.2751 | 0.5686 | 0.0001 | 0.578 |
| 100 | 9.77 | 0.0704 | 0.2181 | 0.4483 | 0.0000 | 0.730 |
| 101 | 9.80 | 0.1040 | 0.3121 | 0.6353 | 0.0000 | 0.510 |
| 102 | 9.84 | 0.0879 | 0.2694 | 0.5603 | 0.0000 | 0.591 |
| 103 | 10.08 | 0.1483 | 0.3761 | 0.7468 | 0.0000 | 0.423 |
| 104 | 10.13 | 0.1231 | 0.3584 | 0.7252 | 0.0000 | 0.444 |
| 105 | 10.34 | 0.1296 | 0.3461 | 0.6915 | 0.0000 | 0.460 |
| 106 | 10.37 | 0.1171 | 0.3022 | 0.6001 | 0.0000 | 0.527 |
| 107 | 10.48 | 0.1350 | 0.3520 | 0.7006 | 0.0000 | 0.452 |
| 108 | 10.57 | 0.1314 | 0.3615 | 0.7254 | 0.0000 | 0.440 |
| 109 | 10.58 | 0.2035 | 0.5647 | 1.1345 | 0.0001 | 0.282 |
| 110 | 10.86 | 0.1970 | 0.5416 | 1.1021 | 0.0013 | 0.293 |
| 111 | 10.95 | 0.2085 | 0.5753 | 1.1634 | 0.0009 | 0.276 |
| 112 | 11.16 | 0.2565 | 0.6351 | 1.2549 | 0.0000 | 0.251 |
| 113 | 11.32 | 0.2157 | 0.5664 | 1.1345 | 0.0015 | 0.280 |
| 114 | 11.67 | 0.1925 | 0.4848 | 0.9667 | 0.0024 | 0.327 |
| 115 | 12.53 | 0.2029 | 0.4939 | 0.9795 | 0.0004 | 0.322 |
| 116 | 12.73 | 0.3562 | 0.9101 | 1.8136 | 0.0000 | 0.175 |
| 117 | 13.27 | 0.1657 | 0.4367 | 0.8735 | 0.0008 | 0.364 |
| 118 | 13.35 | 0.2278 | 0.5871 | 1.1728 | 0.0007 | 0.271 |
| 119 | 13.43 | 0.3401 | 0.8015 | 1.5763 | 0.0001 | 0.199 |
| 120 | 13.66 | 0.1266 | 0.3005 | 0.5876 | 0.0005 | 0.529 |
| 121 | 13.91 | 0.6467 | 1.3785 | 2.6466 | 0.0000 | 0.115 |
| 122 | 13.99 | 0.1533 | 0.4465 | 0.9064 | 0.0000 | 0.356 |
| 123 | 14.21 | 0.3142 | 0.9505 | 1.9340 | 0.0001 | 0.167 |
| 124 | 14.45 | 0.4174 | 0.9175 | 1.7729 | 0.0000 | 0.173 |
| 125 | 14.61 | 0.3846 | 0.8508 | 1.6463 | 0.0000 | 0.187 |
| 126 | 15.14 | 0.1555 | 0.4518 | 0.9137 | 0.0000 | 0.352 |
| 127 | 15.26 | 0.3518 | 0.7204 | 1.3736 | 0.0000 | 0.221 |
| 128 | 15.30 | 0.4695 | 1.0687 | 2.0639 | 0.0000 | 0.149 |
| 129 | 15.38 | 0.3440 | 0.7721 | 1.4925 | 0.0000 | 0.206 |
| 130 | 15.67 | 0.0992 | 0.2106 | 0.4037 | 0.0004 | 0.754 |
| 131 | 15.79 | 0.1220 | 0.3214 | 0.6486 | 0.0014 | 0.493 |
| 132 | 16.17 | 0.3140 | 0.6799 | 1.3061 | 0.0000 | 0.234 |
| 133 | 16.52 | 0.0472 | 0.1157 | 0.2262 | 0.0148 | 1.22 |
| 134 | 16.53 | 0.3981 | 0.7818 | 1.4730 | 0.0000 | 0.204 |
| 135 | 16.88 | 0.2022 | 0.4313 | 0.8222 | 0.0000 | 0.369 |
| 136 | 17.06 | 0.0820 | 0.2107 | 0.4139 | 0.0009 | 0.752 |
| 137 | 17.38 | 0.1978 | 0.4175 | 0.7922 | 0.0000 | 0.381 |
| 138 | 17.87 | 0.1542 | 0.2942 | 0.5484 | 0.0000 | 0.541 |
| 139 | 17.97 | 0.3147 | 0.5748 | 1.0627 | 0.0000 | 0.277 |
| 140 | 17.98 | 0.3002 | 0.5535 | 1.0244 | 0.0000 | 0.288 |
| 141 | 18.79 | 0.2808 | 0.5020 | 0.9206 | 0.0000 | 0.317 |
| 142 | 18.92 | 0.3823 | 0.6269 | 1.1282 | 0.0000 | 0.254 |
| 143 | 18.95 | 0.1847 | 0.3301 | 0.6060 | 0.0000 | 0.482 |
| 144 | 19.83 | 0.1653 | 0.2795 | 0.5055 | 0.0000 | 0.569 |
| 145 | 20.62 | 0.1073 | 0.2143 | 0.4046 | 0.0000 | 0.743 |
| 146 | 20.65 | 0.1825 | 0.3157 | 0.5711 | 0.0000 | 0.504 |
| 147 | 20.76 | 0.1308 | 0.2298 | 0.4201 | 0.0000 | 0.692 |
| 148 | 21.06 | 0.1298 | 0.2218 | 0.4001 | 0.0000 | 0.718 |
| 149 | 21.91 | 0.0581 | 0.1175 | 0.2200 | 0.0000 | 1.35 |
| 150 | 22.04 | 0.0531 | 0.1068 | 0.2001 | 0.0002 | 1.49 |
| 151 | 22.57 | 0.0382 | 0.0709 | 0.1306 | 0.0001 | 2.24 |
| 152 | 22.80 | 0.0406 | 0.0763 | 0.1413 | 0.0001 | 2.08 |
| 153 | 22.85 | 0.0503 | 0.0956 | 0.1770 | 0.0001 | 1.66 |
| 154 | 23.07 | 0.0469 | 0.0879 | 0.1619 | 0.0001 | 1.81 |
| 155 | 23.28 | 0.0452 | 0.0929 | 0.1746 | 0.0001 | 1.71 |
| 156 | 23.44 | 0.0430 | 0.0844 | 0.1569 | 0.0001 | 1.88 |
| 157 | 23.49 | 0.0552 | 0.1112 | 0.2078 | 0.0001 | 1.43 |
| 158 | 23.92 | 0.0521 | 0.1021 | 0.1887 | 0.0000 | 1.56 |
| 159 | 24.30 | 0.1510 | 0.2637 | 0.4739 | 0.0001 | 0.603 |
| 160 | 24.33 | 0.0467 | 0.0882 | 0.1612 | 0.0002 | 1.80 |
| 161 | 24.46 | 0.0497 | 0.0922 | 0.1679 | 0.0001 | 1.72 |
| 162 | 24.78 | 0.0469 | 0.0859 | 0.1559 | 0.0002 | 1.85 |

Over the whole mesh at 300 K, with the branches numbered by frequency and the means weighted by heat capacity:

| Branch | Mean THz | Heat capacity (kJ/(m³ K)) | Mean speed (km/s) | Mean width (THz) | Particle conductivity (mW/(m K)) |
| --- | --- | --- | --- | --- | --- |
| 1 | 0.63 | 17.5 | 0.727 | 0.0974 | 32.8 |
| 2 | 0.79 | 17.5 | 0.816 | 0.0847 | 21.8 |
| 3 | 0.91 | 17.4 | 0.717 | 0.0793 | 10.9 |
| 4 | 0.97 | 17.7 | 0.587 | 0.0920 | 5.8 |
| 5 | 1.08 | 17.7 | 0.591 | 0.0741 | 8.9 |
| 6 | 1.17 | 17.7 | 0.576 | 0.0822 | 7.4 |
| 7 | 1.26 | 17.7 | 0.663 | 0.0884 | 9.4 |
| 8 | 1.32 | 17.6 | 0.699 | 0.0888 | 14.7 |
| 9 | 1.40 | 17.6 | 0.612 | 0.1282 | 11.1 |
| 10 | 1.47 | 17.6 | 0.562 | 0.1346 | 3.1 |
| 11 | 1.55 | 17.6 | 0.420 | 0.1641 | 1.4 |
| 12 | 1.67 | 17.6 | 0.660 | 0.1451 | 14.7 |
| 13 | 1.77 | 17.6 | 0.476 | 0.1325 | 3.0 |
| 14 | 1.89 | 17.6 | 0.518 | 0.1504 | 2.4 |
| 15 | 1.98 | 17.6 | 0.575 | 0.1660 | 8.6 |
| 16 | 2.05 | 17.6 | 0.324 | 0.2017 | 1.1 |
| 17 | 2.15 | 17.5 | 0.521 | 0.2003 | 4.1 |
| 18 | 2.23 | 17.5 | 0.529 | 0.1857 | 3.8 |
| 19 | 2.31 | 17.5 | 0.485 | 0.1844 | 2.4 |
| 20 | 2.43 | 17.5 | 0.740 | 0.1748 | 7.5 |
| 21 | 2.49 | 17.5 | 0.786 | 0.1700 | 6.8 |
| 22 | 2.60 | 17.5 | 0.712 | 0.1831 | 4.9 |
| 23 | 2.71 | 17.4 | 0.631 | 0.1602 | 6.3 |
| 24 | 2.81 | 17.4 | 0.499 | 0.1788 | 2.5 |
| 25 | 2.89 | 17.4 | 0.426 | 0.1728 | 1.5 |
| 26 | 2.95 | 17.4 | 0.412 | 0.1893 | 1.3 |
| 27 | 3.04 | 17.4 | 0.539 | 0.1685 | 3.6 |
| 28 | 3.11 | 17.4 | 0.543 | 0.1937 | 2.2 |
| 29 | 3.19 | 17.3 | 0.527 | 0.1930 | 2.3 |
| 30 | 3.26 | 17.3 | 0.695 | 0.1653 | 4.6 |
| 31 | 3.32 | 17.3 | 0.507 | 0.2099 | 3.6 |
| 32 | 3.41 | 17.3 | 0.388 | 0.2322 | 1.4 |
| 33 | 3.55 | 17.2 | 0.612 | 0.2091 | 3.1 |
| 34 | 3.64 | 17.2 | 0.350 | 0.2070 | 0.8 |
| 35 | 3.75 | 17.2 | 0.454 | 0.2198 | 1.2 |
| 36 | 3.85 | 17.2 | 0.514 | 0.1778 | 2.4 |
| 37 | 3.92 | 17.1 | 0.406 | 0.2020 | 1.6 |
| 38 | 4.00 | 17.1 | 0.460 | 0.2130 | 1.7 |
| 39 | 4.06 | 17.1 | 0.277 | 0.2031 | 1.0 |
| 40 | 4.13 | 17.1 | 0.329 | 0.2035 | 1.0 |
| 41 | 4.19 | 17.1 | 0.317 | 0.2385 | 1.1 |
| 42 | 4.29 | 17.0 | 0.386 | 0.2342 | 1.4 |
| 43 | 4.35 | 17.0 | 0.434 | 0.2115 | 1.8 |
| 44 | 4.43 | 17.0 | 0.664 | 0.2230 | 3.8 |
| 45 | 4.53 | 17.0 | 0.456 | 0.2263 | 3.0 |
| 46 | 4.62 | 16.9 | 0.387 | 0.2504 | 0.9 |
| 47 | 4.69 | 16.9 | 0.389 | 0.2304 | 1.0 |
| 48 | 4.78 | 16.9 | 0.424 | 0.2207 | 1.1 |
| 49 | 4.89 | 16.8 | 0.440 | 0.2568 | 1.5 |
| 50 | 4.97 | 16.8 | 0.502 | 0.2309 | 1.8 |
| 51 | 5.03 | 16.8 | 0.439 | 0.2096 | 1.8 |
| 52 | 5.10 | 16.8 | 0.348 | 0.2832 | 0.7 |
| 53 | 5.24 | 16.7 | 0.651 | 0.2195 | 3.7 |
| 54 | 5.32 | 16.7 | 0.474 | 0.2364 | 1.3 |
| 55 | 5.46 | 16.6 | 0.278 | 0.2506 | 0.9 |
| 56 | 5.58 | 16.6 | 0.577 | 0.2525 | 1.8 |
| 57 | 5.67 | 16.5 | 0.789 | 0.2197 | 4.0 |
| 58 | 5.85 | 16.5 | 0.471 | 0.2854 | 1.5 |
| 59 | 5.92 | 16.4 | 0.524 | 0.3115 | 1.5 |
| 60 | 6.00 | 16.4 | 0.524 | 0.2979 | 1.7 |
| 61 | 6.10 | 16.4 | 0.399 | 0.3302 | 0.6 |
| 62 | 6.19 | 16.3 | 0.315 | 0.3043 | 0.4 |
| 63 | 6.26 | 16.3 | 0.334 | 0.2648 | 0.5 |
| 64 | 6.34 | 16.3 | 0.413 | 0.2622 | 1.0 |
| 65 | 6.46 | 16.2 | 0.401 | 0.2525 | 0.7 |
| 66 | 6.56 | 16.2 | 0.353 | 0.3023 | 0.5 |
| 67 | 6.69 | 16.1 | 0.665 | 0.2938 | 2.1 |
| 68 | 6.77 | 16.1 | 0.487 | 0.3284 | 0.9 |
| 69 | 6.87 | 16.0 | 0.359 | 0.3108 | 0.5 |
| 70 | 6.94 | 16.0 | 0.457 | 0.3081 | 1.0 |
| 71 | 7.04 | 16.0 | 0.470 | 0.3198 | 0.9 |
| 72 | 7.15 | 15.9 | 0.513 | 0.3140 | 1.3 |
| 73 | 7.35 | 15.8 | 0.476 | 0.3103 | 0.8 |
| 74 | 7.46 | 15.7 | 0.439 | 0.2956 | 1.0 |
| 75 | 7.55 | 15.7 | 0.418 | 0.3030 | 0.6 |
| 76 | 7.64 | 15.7 | 0.415 | 0.3064 | 0.7 |
| 77 | 7.75 | 15.6 | 0.395 | 0.2914 | 0.6 |
| 78 | 7.81 | 15.6 | 0.260 | 0.2931 | 0.4 |
| 79 | 7.87 | 15.5 | 0.319 | 0.2835 | 0.6 |
| 80 | 7.96 | 15.5 | 0.304 | 0.3039 | 0.4 |
| 81 | 8.06 | 15.4 | 0.485 | 0.3005 | 0.8 |
| 82 | 8.15 | 15.4 | 0.441 | 0.2806 | 0.8 |
| 83 | 8.23 | 15.4 | 0.251 | 0.4051 | 0.2 |
| 84 | 8.32 | 15.3 | 0.262 | 0.4000 | 0.2 |
| 85 | 8.42 | 15.3 | 0.316 | 0.3284 | 0.3 |
| 86 | 8.52 | 15.2 | 0.475 | 0.3105 | 1.1 |
| 87 | 8.79 | 15.1 | 0.856 | 0.2851 | 2.2 |
| 88 | 9.03 | 14.9 | 0.988 | 0.3290 | 3.9 |
| 89 | 9.22 | 14.8 | 0.121 | 0.2663 | 0.1 |
| 90 | 9.29 | 14.8 | 0.286 | 0.2892 | 0.4 |
| 91 | 9.34 | 14.8 | 0.218 | 0.2510 | 0.2 |
| 92 | 9.42 | 14.7 | 0.197 | 0.2741 | 0.2 |
| 93 | 9.51 | 14.7 | 0.603 | 0.2850 | 1.6 |
| 94 | 9.57 | 14.6 | 0.277 | 0.3393 | 0.3 |
| 95 | 9.63 | 14.6 | 0.258 | 0.2701 | 0.3 |
| 96 | 9.69 | 14.6 | 0.405 | 0.2977 | 0.6 |
| 97 | 9.74 | 14.5 | 0.473 | 0.2955 | 0.8 |
| 98 | 9.79 | 14.5 | 0.424 | 0.3070 | 0.8 |
| 99 | 9.86 | 14.5 | 0.460 | 0.3257 | 0.9 |
| 100 | 9.96 | 14.4 | 0.628 | 0.3571 | 1.6 |
| 101 | 10.03 | 14.4 | 0.892 | 0.3550 | 2.7 |
| 102 | 10.10 | 14.3 | 0.508 | 0.3771 | 1.2 |
| 103 | 10.23 | 14.2 | 0.418 | 0.3786 | 0.6 |
| 104 | 10.35 | 14.2 | 0.562 | 0.3897 | 1.6 |
| 105 | 10.43 | 14.1 | 0.465 | 0.4114 | 0.9 |
| 106 | 10.51 | 14.1 | 0.530 | 0.4372 | 0.8 |
| 107 | 10.58 | 14.0 | 1.525 | 0.5000 | 5.6 |
| 108 | 10.64 | 14.0 | 0.633 | 0.4890 | 1.1 |
| 109 | 10.73 | 13.9 | 0.871 | 0.5163 | 2.0 |
| 110 | 10.87 | 13.8 | 1.061 | 0.5683 | 2.6 |
| 111 | 10.99 | 13.8 | 0.990 | 0.5668 | 2.3 |
| 112 | 11.16 | 13.7 | 1.108 | 0.5547 | 4.1 |
| 113 | 11.33 | 13.6 | 0.380 | 0.5224 | 0.3 |
| 114 | 11.53 | 13.4 | 0.618 | 0.4979 | 1.6 |
| 115 | 11.91 | 13.2 | 1.969 | 0.5325 | 5.9 |
| 116 | 12.20 | 13.0 | 2.279 | 0.7778 | 7.0 |
| 117 | 12.42 | 12.9 | 2.935 | 0.4838 | 13.0 |
| 118 | 12.83 | 12.6 | 1.824 | 0.7174 | 4.2 |
| 119 | 12.96 | 12.5 | 1.748 | 0.6021 | 4.5 |
| 120 | 13.09 | 12.4 | 1.631 | 0.6941 | 3.8 |
| 121 | 13.33 | 12.3 | 1.379 | 0.6373 | 3.5 |
| 122 | 13.57 | 12.1 | 0.823 | 0.7623 | 1.0 |
| 123 | 13.93 | 11.9 | 0.985 | 0.9511 | 1.0 |
| 124 | 14.15 | 11.8 | 0.559 | 1.0702 | 0.3 |
| 125 | 14.69 | 11.4 | 0.461 | 0.8649 | 0.2 |
| 126 | 15.16 | 11.1 | 0.105 | 0.5982 | 0.0 |
| 127 | 15.25 | 11.0 | 0.255 | 0.6518 | 0.1 |
| 128 | 15.34 | 11.0 | 0.390 | 0.5132 | 0.3 |
| 129 | 15.65 | 10.8 | 0.431 | 0.3691 | 0.5 |
| 130 | 15.92 | 10.6 | 0.967 | 0.4547 | 1.4 |
| 131 | 16.02 | 10.5 | 0.585 | 0.4706 | 0.6 |
| 132 | 16.24 | 10.4 | 0.343 | 0.6356 | 0.1 |
| 133 | 16.52 | 10.2 | 0.948 | 0.3571 | 3.3 |
| 134 | 17.13 | 9.8 | 0.797 | 0.6244 | 0.8 |
| 135 | 17.34 | 9.7 | 1.178 | 0.6709 | 1.5 |
| 136 | 17.61 | 9.5 | 0.910 | 0.5834 | 1.1 |
| 137 | 17.84 | 9.4 | 0.905 | 0.4645 | 1.4 |
| 138 | 17.99 | 9.3 | 1.020 | 0.3884 | 1.7 |
| 139 | 18.23 | 9.1 | 0.810 | 0.3930 | 1.0 |
| 140 | 18.39 | 9.0 | 0.945 | 0.4395 | 1.3 |
| 141 | 18.81 | 8.8 | 0.311 | 0.5364 | 0.1 |
| 142 | 18.89 | 8.7 | 0.252 | 0.4617 | 0.1 |
| 143 | 19.25 | 8.5 | 0.944 | 0.5406 | 1.0 |
| 144 | 20.37 | 7.8 | 1.008 | 0.3003 | 2.2 |
| 145 | 20.68 | 7.6 | 0.224 | 0.2444 | 0.1 |
| 146 | 20.73 | 7.6 | 0.212 | 0.3306 | 0.1 |
| 147 | 20.82 | 7.6 | 0.356 | 0.2564 | 0.3 |
| 148 | 21.16 | 7.4 | 0.266 | 0.2896 | 0.1 |
| 149 | 21.99 | 6.9 | 0.256 | 0.1510 | 0.2 |
| 150 | 22.07 | 6.9 | 0.222 | 0.1562 | 0.1 |
| 151 | 22.61 | 6.6 | 0.412 | 0.0840 | 0.9 |
| 152 | 22.77 | 6.5 | 0.348 | 0.0895 | 0.6 |
| 153 | 22.90 | 6.4 | 0.385 | 0.1051 | 0.6 |
| 154 | 23.06 | 6.3 | 0.595 | 0.1224 | 1.2 |
| 155 | 23.32 | 6.2 | 0.453 | 0.1071 | 0.8 |
| 156 | 23.45 | 6.1 | 0.627 | 0.1083 | 1.4 |
| 157 | 23.66 | 6.0 | 0.968 | 0.1080 | 3.6 |
| 158 | 23.91 | 5.9 | 0.786 | 0.1043 | 2.2 |
| 159 | 24.25 | 5.7 | 0.727 | 0.1075 | 1.8 |
| 160 | 24.36 | 5.7 | 0.632 | 0.1055 | 1.3 |
| 161 | 24.61 | 5.6 | 0.767 | 0.1088 | 2.0 |
| 162 | 24.94 | 5.4 | 0.620 | 0.0961 | 1.3 |

The heat capacity comes to 2.28 MJ/(m³ K), and the last column to 0.406 W/(m K). The mean mode moves at 0.58 km/s and has a width of 0.30 THz, against a mean spacing between branches of 25.15/162 = 0.16 THz. Weighted by the particle conductivity, the median speed is 1.49 km/s, the median lifetime 1.3 ps and the median mean free path 1.3 nm.

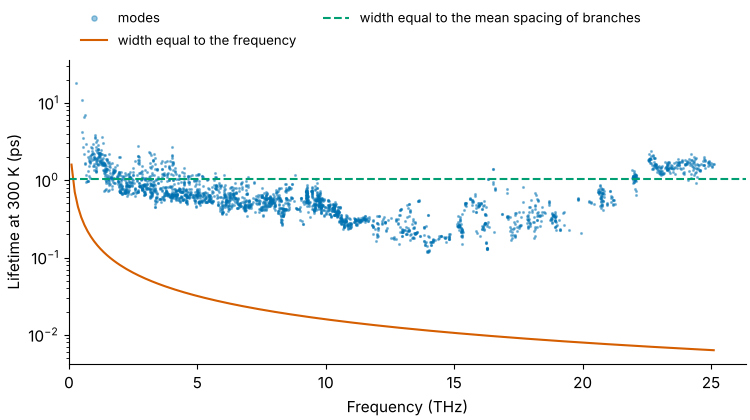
The lifetimes at 300 K of 2,500 modes of F1, picked at random from the mesh's distinct wave vectors. Modes below the dashed line overlap their neighbours, as do some above it where branches crowd. Below the solid line a mode would hardly oscillate, and none of those drawn lies there.

#### The conductivity

Conductivities are in W/(m K). x, y and z are the Cartesian axes in which the conventional cell's unit vectors are a = (1.000, 0.003, −0.003), b = (−0.109, 0.994, 0.001), c = (−0.048, −0.006, 0.999).

| T (K) | xx | yy | zz | yz | xz | xy | Mean as particles | Mean between branches | Mean in total | Width ÷ frequency, capped at 100%, mean by heat capacity |
| --- | --- | --- | --- | --- | --- | --- | --- | --- | --- | --- |
| 50 | 1.974 | 2.050 | 0.623 | 0.025 | −0.009 | −0.398 | 1.464 | 0.085 | 1.549 | 1.0% |
| 100 | 1.403 | 1.478 | 0.346 | 0.006 | −0.004 | −0.269 | 0.870 | 0.206 | 1.076 | 1.8% |
| 150 | 1.237 | 1.319 | 0.305 | −0.001 | −0.003 | −0.212 | 0.655 | 0.298 | 0.953 | 2.7% |
| 200 | 1.161 | 1.238 | 0.312 | −0.004 | −0.002 | −0.177 | 0.539 | 0.365 | 0.904 | 3.5% |
| 300 | 1.074 | 1.141 | 0.356 | −0.006 | −0.002 | −0.131 | 0.406 | 0.451 | 0.857 | 5.0% |
| 400 | 1.019 | 1.078 | 0.398 | −0.005 | −0.001 | −0.104 | 0.326 | 0.506 | 0.832 | 6.5% |
| 500 | 0.982 | 1.036 | 0.433 | −0.004 | 0.000 | −0.086 | 0.271 | 0.546 | 0.817 | 7.9% |
| 600 | 0.957 | 1.007 | 0.463 | −0.002 | 0.002 | −0.074 | 0.232 | 0.577 | 0.809 | 9.4% |
| 750 | 0.935 | 0.980 | 0.502 | 0.000 | 0.004 | −0.061 | 0.190 | 0.616 | 0.806 | 11.7% |
| 900 | 0.925 | 0.966 | 0.537 | 0.003 | 0.007 | −0.052 | 0.160 | 0.649 | 0.809 | 14.0% |

At 300 K the principal values are 0.356, 0.972 and 1.24, and the terms between branches give 53% of the mean. From 300 to 600 K the mean goes as T to the power −0.08, where particles with a classical heat capacity would give −1. The value at 50 K hangs on few modes, and is the least sure.

With the heat capacity C, the mean conductivity gives the diffusivity κ/C, which sets how fast a change of temperature spreads, and the effusivity √(κC), which sets how much heat a surface takes up.

| T (K) | κ (W/(m K)) | C (MJ/(m³ K)) | Diffusivity (mm²/s) | Effusivity (W √s/(m² K)) |
| --- | --- | --- | --- | --- |
| 100 | 1.08 | 1.14 | 0.941 | 1110 |
| 300 | 0.857 | 2.28 | 0.375 | 1400 |
| 600 | 0.809 | 2.68 | 0.302 | 1470 |

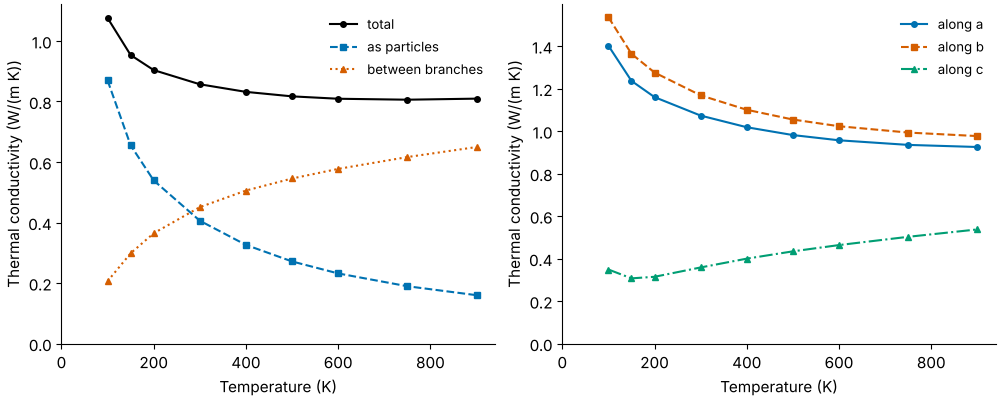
The lattice's thermal conductivity of F1, from the first run (on a mesh, with Lorentzian lines), as the mean over directions with its two parts (left), and in total along the conventional cell's axes (right).

#### Which phonons carry it

| Frequency (THz) | Particle conductivity at 300 K (mW/(m K)) |
| --- | --- |
| 0.00 to 1.26 | 100.6 |
| 1.26 to 2.51 | 79.1 |
| 2.51 to 3.77 | 40.7 |
| 3.77 to 5.03 | 25.8 |
| 5.03 to 6.29 | 20.0 |
| 6.29 to 7.54 | 10.9 |
| 7.54 to 8.80 | 8.0 |
| 8.80 to 10.06 | 13.6 |
| 10.06 to 11.32 | 24.5 |
| 11.32 to 12.57 | 29.8 |
| 12.57 to 13.83 | 14.6 |
| 13.83 to 15.09 | 1.4 |
| 15.09 to 16.35 | 3.5 |
| 16.35 to 17.60 | 6.0 |
| 17.60 to 18.86 | 5.6 |
| 18.86 to 20.12 | 1.2 |
| 20.12 to 21.38 | 2.7 |
| 21.38 to 22.63 | 0.7 |
| 22.63 to 23.89 | 9.9 |
| 23.89 to 25.15 | 7.5 |

| Mean free path up to (nm) | Share of the particle conductivity |
| --- | --- |
| 0.12 | 0.6% |
| 0.24 | 3.4% |
| 0.48 | 12.8% |
| 0.96 | 35.3% |
| 1.9 | 59.2% |
| 3.9 | 73.7% |
| 7.7 | 84.0% |
| 15 | 92.9% |
| 31 | 97.0% |

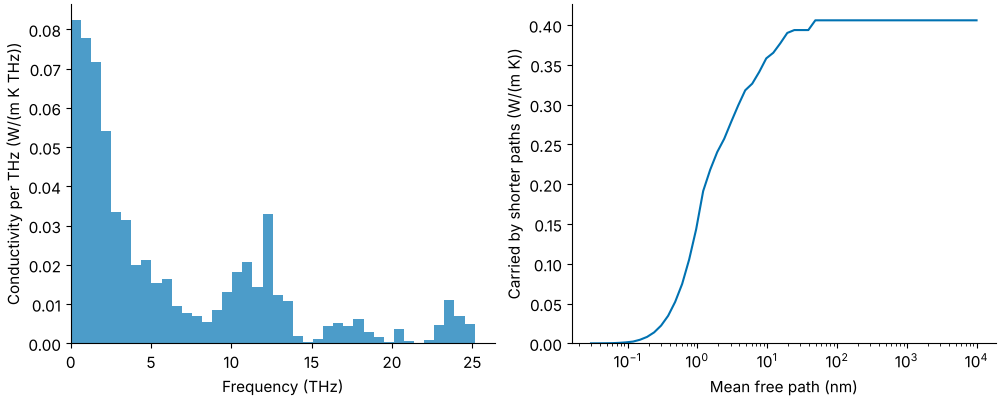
Which phonons of F1 carry the particle part of the conductivity at 300 K, by frequency (left) and accumulated over mean free path (right). Half of it comes from under 3.2 THz, and half from paths shorter than 1.3 nm.

Walls a distance L apart add a rate of about v/L to each mode. This is the mean conductivity with them, taking the terms between branches as unchanged, beside that of an isotopically pure crystal.

| T (K) | Large crystal | L = 10 nm | L = 30 nm | L = 100 nm | L = 1,000 nm | No isotopes |
| --- | --- | --- | --- | --- | --- | --- |
| 100 | 1.08 | 0.656 | 0.824 | 0.959 | 1.06 | 1.08 |
| 300 | 0.857 | 0.772 | 0.816 | 0.842 | 0.855 | 0.858 |
| 600 | 0.809 | 0.781 | 0.797 | 0.805 | 0.809 | 0.809 |

#### Convergence

At 300 K, as means over directions in W/(m K):

| Run | Wave vectors | Range of the constants (Å) | As particles | Between branches | Total |
| --- | --- | --- | --- | --- | --- |
| Main | 75 | 5.54 | 0.406 | 0.451 | 0.857 |
| Coarser mesh | 32 | 5.54 | 0.310 | 0.483 | 0.793 |
| Coarser mesh and shorter range | 32 | 4.54 | 0.318 | 0.479 | 0.797 |

The runs' differences give an error bar on the mean at 300 K. Where the finer mesh gives more, what a mesh misses is taken to go as its spacing.

| Source | Arithmetic | Change (W/(m K)) |
| --- | --- | --- |
| Mesh, carried on to an endless one | (0.857 − 0.793)/(∛(75/32) − 1) | 0.195 |
| Range of the constants | 0.797 − 0.793 | 0.004 |

The root of the sum of their squares is 0.195 W/(m K).

A finite mesh misses the longest sound waves, and relaxation times treat collisions that keep the crystal momentum as if they resisted the flow. Both tend to make the value too low, and leaving out four-phonon scattering and defects makes it too high.

### The polymorph's values

At 300 K the mean is 0.86 ± 0.20 W/(m K). That bar is the mean's alone, and covers the mesh and the range of the third-order constants, but those constants weren't tested against DFT for F1. It doesn't cover the harmonic supercell's size, four-phonon scattering, the shift of frequencies with temperature or defects, which may matter more.

At 300 K F1 conducts 1.07, 1.17 and 0.358 W/(m K) along its conventional axes a, b and c. Half of its particle part comes from mean free paths under 1.3 nm, and grains of 30 nm would bring the mean down to 0.816 W/(m K).

The formula for the coherence counts beating within one layer, chain or molecular unit as flow, even where no force joins that unit to the next. So it can overstate the conductivity across weak bonds, and with it the mean, which the bar doesn't cover. The potential has no spins, so magnetic order, its heat capacity and its coupling to the lattice are left out. In F1 40% of the rms force at 300 K isn't harmonic, so its values at that temperature and above are rough. No separate long-range electric term is added to the phonons, so the splitting of longitudinal from transverse optical modes is missing at Γ and rough near it. The values are for a perfect crystal, and assume that the phase survives at each temperature.

The terms between branches here have Lorentzian lines, which overstate the pairs of modes that lie far apart in frequency. A rough test took the modes as damped oscillators instead, with 16 wave vectors, a small supercell and the widths found before. At 300 K it lowers the mean conductivity of F1 by 6%, or 14% in the worst direction. So the values with Lorentzians are probably too high by about that much, which their bars don't cover.

Further known sources of error: the Lorentzian lines, which overstate the terms between branches.

## Inelastic neutron scattering of polymorph F1

The phonons here are calculated in the learned interatomic potential that was used for the structure search.

A neutron that creates a phonon loses that phonon's energy, so the scattering at each momentum transfer Q maps the spectrum. For one mode of angular frequency ω and eigenvector e, the strength is |Σ b·exp(−Q·U·Q/2)·(Q·e)/√m|²·(n + 1)·ħ/(2ω). Σ runs over the primitive cell's N atoms, b is the natural element's coherent scattering length in pymatgen's table, U the atom's mean square displacement, m its mass and n the mode's occupation. The dynamical matrix is taken at Q with the atoms' positions in its phases, so e already holds the phase factor through which the atoms interfere. S(Q, E) is the sum of the strengths in an energy bin, averaged over the directions of Q, and divided by N and by the bin's width. Modes under 0.1 THz are left out.

Polymorph F1's values are those of ordering F1-2 (P-1, 54 atoms) alone. It stands for 100% of the weight at 300 K, which is its own and that of any other orderings that weren't calculated and are assigned to it. It is periodic, so disorder among the sites isn't included.

### Polymorph F1

The phonons are the learned potential's, from a supercell of 3024 atoms. In each of 40 shells of Q, 0.25 1/Å thick, 100 vectors were drawn at random. The table gives S(Q, E) in thousandths of fm² per meV and atom, averaged over ranges of Q in 1/Å. Empty rows are skipped. Below the optical modes the scattering comes from few of the vectors, and is the least sure. Warming fills the low modes, but its thermal factor also weakens every one-phonon line, so the warm spectrum can lie under the cold one at high energies.

| Energy (meV) | 20 K, Q 0 to 2 | 20 K, Q 2 to 4 | 20 K, Q 4 to 6 | 20 K, Q 6 to 8 | 20 K, Q 8 to 10 | 300 K, Q 2 to 10 |
| --- | --- | --- | --- | --- | --- | --- |
| 0.0 to 2.6 | 1.1 | 22.4 | 65.2 | 117.2 | 124.1 | 304.1 |
| 2.6 to 5.3 | 4.7 | 94.1 | 217.0 | 343.9 | 477.5 | 478.9 |
| 5.3 to 7.9 | 3.7 | 63.0 | 144.2 | 235.2 | 312.2 | 235.5 |
| 7.9 to 10.6 | 2.6 | 50.0 | 114.3 | 182.3 | 241.2 | 150.5 |
| 10.6 to 13.2 | 2.2 | 38.1 | 86.1 | 139.6 | 185.2 | 98.7 |
| 13.2 to 15.8 | 2.1 | 29.2 | 69.1 | 108.5 | 153.2 | 68.1 |
| 15.8 to 18.5 | 2.3 | 30.4 | 70.8 | 116.9 | 165.1 | 65.7 |
| 18.5 to 21.1 | 2.2 | 22.2 | 54.9 | 92.1 | 124.8 | 47.3 |
| 21.1 to 23.7 | 1.5 | 13.9 | 32.8 | 59.6 | 78.3 | 28.9 |
| 23.7 to 26.4 | 1.7 | 16.3 | 39.8 | 67.1 | 90.1 | 30.3 |
| 26.4 to 29.0 | 1.9 | 14.7 | 35.3 | 60.1 | 81.5 | 24.1 |
| 29.0 to 31.7 | 1.7 | 9.8 | 24.7 | 43.2 | 57.5 | 18.0 |
| 31.7 to 34.3 | 2.7 | 13.0 | 34.1 | 57.1 | 83.8 | 21.1 |
| 34.3 to 36.9 | 1.4 | 6.0 | 15.5 | 28.2 | 39.8 | 10.6 |
| 36.9 to 39.6 | 2.4 | 9.1 | 24.4 | 41.1 | 55.4 | 12.0 |
| 39.6 to 42.2 | 3.0 | 11.4 | 30.4 | 54.0 | 73.1 | 17.1 |
| 42.2 to 44.9 | 2.5 | 9.9 | 25.2 | 44.5 | 60.1 | 15.4 |
| 44.9 to 47.5 | 1.3 | 5.5 | 13.9 | 25.3 | 35.0 | 9.2 |
| 47.5 to 50.1 | 0.5 | 2.3 | 5.9 | 10.1 | 16.5 | 4.6 |
| 50.1 to 52.8 | 0.3 | 1.9 | 5.2 | 8.9 | 13.4 | 3.7 |
| 52.8 to 55.4 | 0.4 | 2.6 | 7.0 | 12.2 | 17.8 | 4.7 |
| 55.4 to 58.0 | 0.4 | 2.6 | 6.8 | 11.4 | 16.7 | 4.2 |
| 58.0 to 60.7 | 0.2 | 1.5 | 3.8 | 6.6 | 9.6 | 2.4 |
| 60.7 to 63.3 | 0.3 | 3.1 | 8.0 | 13.6 | 20.8 | 5.1 |
| 63.3 to 66.0 | 0.3 | 2.6 | 6.5 | 11.2 | 17.0 | 5.0 |
| 66.0 to 68.6 | 0.4 | 2.8 | 7.0 | 12.2 | 16.7 | 5.0 |
| 68.6 to 71.2 | 0.2 | 1.1 | 3.2 | 4.6 | 7.5 | 2.2 |
| 71.2 to 73.9 | 0.4 | 2.6 | 6.4 | 11.1 | 16.9 | 4.7 |
| 73.9 to 76.5 | 0.5 | 2.7 | 6.7 | 11.7 | 16.3 | 4.8 |
| 76.5 to 79.2 | 0.6 | 2.1 | 5.4 | 10.6 | 13.5 | 4.2 |
| 79.2 to 81.8 | 0.0 | 0.4 | 0.9 | 1.8 | 2.3 | 0.8 |
| 81.8 to 84.4 | 0.0 | 0.3 | 0.8 | 1.4 | 2.2 | 0.6 |
| 84.4 to 87.1 | 0.7 | 2.6 | 6.5 | 12.2 | 15.9 | 3.1 |
| 87.1 to 89.7 | 0.2 | 0.7 | 2.0 | 3.6 | 4.9 | 1.0 |
| 89.7 to 92.3 | 0.3 | 1.1 | 2.9 | 5.3 | 7.5 | 1.1 |
| 92.3 to 95.0 | 0.3 | 1.6 | 4.0 | 7.4 | 9.5 | 1.7 |
| 95.0 to 97.6 | 0.2 | 1.7 | 4.2 | 7.0 | 10.5 | 1.8 |
| 97.6 to 100.3 | 0.1 | 1.1 | 2.7 | 4.4 | 6.2 | 1.0 |
| 100.3 to 102.9 | 0.2 | 1.1 | 3.0 | 4.8 | 6.6 | 1.1 |
| 102.9 to 105.5 | 0.0 | 0.3 | 0.7 | 1.1 | 1.5 | 0.3 |

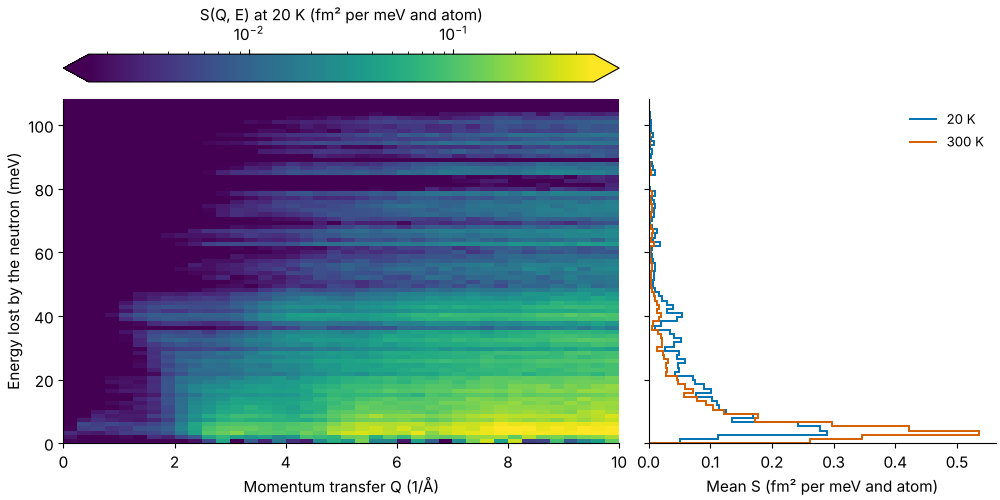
The coherent one-phonon scattering by a powder of F1 at 20 K (left, on a logarithmic scale), and its mean over Q from 2 to 10 1/Å at two temperatures (right). The speckle comes from sampling 100 vectors in each shell of Q.

These are the peaks of the mean spectrum at 20 K. A peak is a bin, 1.32 meV wide, that stands over three combined standard errors above the dip between it and any higher one. The search starts after the first bin that lies wholly above 0.1 THz, and at most the ten highest are listed.

| Energy (meV) | THz | S (fm² per meV and atom) | Standard error of S over ten batches of directions |
| --- | --- | --- | --- |
| 3.3 | 0.80 | 0.2889 | ±0.0071 |
| 8.6 | 2.07 | 0.1686 | ±0.0012 |
| 16.5 | 3.99 | 0.1017 | ±0.0014 |
| 25.7 | 6.22 | 0.0584 | ±0.0008 |
| 28.4 | 6.86 | 0.0501 | ±0.0008 |
| 32.3 | 7.82 | 0.0521 | ±0.0007 |
| 40.2 | 9.73 | 0.0550 | ±0.0007 |
| 42.9 | 10.37 | 0.0392 | ±0.0006 |
| 62.7 | 15.15 | 0.0179 | ±0.0003 |
| 66.6 | 16.11 | 0.0130 | ±0.0002 |

### Limits

As a test, six supercells were drawn from the harmonic phonons' own distribution of displacements, with zero-point motion. This is the rms force that the harmonic constants miss in them, as a share of the whole, at the first of 100, 300 and 600 K where it passes 40%. The test's supercell is smaller than the phonons', and has harmonic constants of its own. A large share need not shift an element's mean frequency much.

| T (K) | All atoms of F1 | F | V | Mn | Pd |
| --- | --- | --- | --- | --- | --- |
| 300 | 40% | 46% | 34% | 27% | 24% |

The bars cover the sampling alone. Incoherent scattering, absorption, scattering by several phonons and the modes' widths are left out, as is which Q and E an instrument can reach. In F1 40% of the rms force at 300 K isn't harmonic, so its values at that temperature and above are rough. No separate long-range electric term is added to the phonons, so the splitting of longitudinal from transverse optical modes is missing at Γ and rough near it. The potential has no spins, and magnetic scattering is left out.

## Local structure and the atoms' vibrations of polymorph F1

The phonons here are calculated in the learned interatomic potential that was used for the structure search.

Total scattering and X-ray absorption fine structure see distances between atoms, blurred by vibration. Neighbours tend to move together, so the blur is less than their separate motions would give. For two atoms joined by the unit vector d, the mean square relative displacement is σ² = d·U₁·d + d·U₂·d − 2⟨(d·u₁)(d·u₂)⟩, where U is an atom's own mean square displacement and the last term is summed over all the phonons with their phases.

Polymorph F1's values are those of ordering F1-2 (P-1, 54 atoms) alone. It stands for 100% of the weight at 300 K, which is its own and that of any other orderings that weren't calculated and are assigned to it. It is periodic, so disorder among the sites isn't included.

### Polymorph F1

The phonons are the learned potential's, from a supercell of 3024 atoms and a mesh of 8×8×4 wave vectors. Distances are those of its static structure, with no thermal expansion.

#### Near contacts

Each row is a set of contacts that symmetry makes equal, in the first shell of its two elements. Two elements are listed if their shortest distance is within 1.25 times the larger of their nearest-neighbour distances. A shell ends at the widest gap in their distances that begins within 1.35 times the shortest. σ² is in Å². The last column is the share of the two atoms' separate motion at 300 K that their moving together removes.

| Pair | Length (Å) | In the primitive cell | σ² at 20 K | σ² at 100 K | σ² at 200 K | σ² at 300 K | σ² at 450 K | σ² at 600 K | Correlation |
| --- | --- | --- | --- | --- | --- | --- | --- | --- | --- |
| V–F | 1.689 | 2 | 0.0015 | 0.0016 | 0.0016 | 0.0016 | 0.0018 | 0.0021 | 96% |
| V–F | 1.696 | 2 | 0.0016 | 0.0016 | 0.0016 | 0.0017 | 0.0019 | 0.0022 | 96% |
| V–F | 1.700 | 2 | 0.0016 | 0.0016 | 0.0016 | 0.0017 | 0.0019 | 0.0022 | 96% |
| V–F | 1.710 | 2 | 0.0016 | 0.0016 | 0.0016 | 0.0017 | 0.0020 | 0.0023 | 96% |
| V–F | 1.721 | 2 | 0.0016 | 0.0016 | 0.0017 | 0.0018 | 0.0020 | 0.0024 | 97% |
| V–F | 1.723 | 2 | 0.0016 | 0.0016 | 0.0016 | 0.0017 | 0.0020 | 0.0023 | 97% |
| V–F | 1.724 | 2 | 0.0017 | 0.0017 | 0.0017 | 0.0018 | 0.0021 | 0.0025 | 96% |
| V–F | 1.725 | 2 | 0.0017 | 0.0017 | 0.0017 | 0.0018 | 0.0021 | 0.0024 | 97% |
| V–F | 1.730 | 2 | 0.0017 | 0.0017 | 0.0017 | 0.0018 | 0.0020 | 0.0024 | 95% |
| V–F | 1.846 | 2 | 0.0023 | 0.0023 | 0.0025 | 0.0029 | 0.0036 | 0.0045 | 93% |
| V–F | 1.846 | 2 | 0.0023 | 0.0024 | 0.0026 | 0.0030 | 0.0038 | 0.0047 | 92% |
| V–F | 1.863 | 2 | 0.0025 | 0.0025 | 0.0028 | 0.0032 | 0.0042 | 0.0052 | 93% |
| V–F | 1.910 | 2 | 0.0029 | 0.0030 | 0.0035 | 0.0044 | 0.0058 | 0.0074 | 90% |
| V–F | 1.917 | 2 | 0.0026 | 0.0027 | 0.0031 | 0.0037 | 0.0049 | 0.0062 | 82% |
| V–F | 1.917 | 2 | 0.0025 | 0.0025 | 0.0028 | 0.0033 | 0.0042 | 0.0052 | 85% |
| V–F | 1.918 | 2 | 0.0026 | 0.0027 | 0.0031 | 0.0037 | 0.0048 | 0.0060 | 82% |
| V–F | 1.918 | 2 | 0.0025 | 0.0026 | 0.0028 | 0.0033 | 0.0042 | 0.0053 | 89% |
| V–F | 2.042 | 2 | 0.0038 | 0.0042 | 0.0055 | 0.0073 | 0.0102 | 0.0133 | 83% |
| Mn–F | 1.794 | 2 | 0.0019 | 0.0019 | 0.0020 | 0.0022 | 0.0026 | 0.0031 | 88% |
| Mn–F | 1.802 | 2 | 0.0020 | 0.0020 | 0.0021 | 0.0023 | 0.0028 | 0.0033 | 89% |
| Mn–F | 1.895 | 2 | 0.0025 | 0.0027 | 0.0031 | 0.0038 | 0.0049 | 0.0062 | 78% |
| Mn–F | 1.914 | 2 | 0.0027 | 0.0029 | 0.0035 | 0.0044 | 0.0059 | 0.0075 | 82% |
| Mn–F | 2.072 | 2 | 0.0036 | 0.0040 | 0.0054 | 0.0071 | 0.0099 | 0.0129 | 78% |
| Mn–F | 2.090 | 2 | 0.0037 | 0.0043 | 0.0058 | 0.0077 | 0.0108 | 0.0141 | 79% |
| Pd–F | 1.954 | 2 | 0.0020 | 0.0020 | 0.0022 | 0.0025 | 0.0032 | 0.0040 | 88% |
| Pd–F | 1.966 | 2 | 0.0021 | 0.0021 | 0.0023 | 0.0027 | 0.0034 | 0.0043 | 91% |
| Pd–F | 1.966 | 2 | 0.0021 | 0.0021 | 0.0023 | 0.0027 | 0.0034 | 0.0043 | 90% |
| Pd–F | 1.974 | 2 | 0.0021 | 0.0022 | 0.0024 | 0.0028 | 0.0036 | 0.0045 | 89% |
| Pd–F | 1.977 | 2 | 0.0021 | 0.0022 | 0.0024 | 0.0028 | 0.0036 | 0.0045 | 86% |
| Pd–F | 1.978 | 2 | 0.0021 | 0.0022 | 0.0024 | 0.0029 | 0.0037 | 0.0046 | 89% |
| Pd–F | 2.107 | 2 | 0.0026 | 0.0027 | 0.0032 | 0.0039 | 0.0053 | 0.0068 | 79% |
| Pd–F | 2.130 | 2 | 0.0028 | 0.0029 | 0.0035 | 0.0044 | 0.0059 | 0.0076 | 79% |
| Pd–F | 2.163 | 2 | 0.0030 | 0.0033 | 0.0044 | 0.0057 | 0.0079 | 0.0103 | 85% |

Where a shell is narrow, a measurement sees its thermal σ² and the static variance of its lengths added together. By kind, and split at any gap of over 0.2 Å, these are:

| Pair | Contacts in the primitive cell | Mean length (Å) | Static variance (Å²) | Thermal σ² at 20 K (Å²) | At 300 K | Range of lengths (Å) | Range of σ² at 300 K |
| --- | --- | --- | --- | --- | --- | --- | --- |
| V–F | 36 | 1.811 | 0.0112 | 0.0021 | 0.0028 | 1.689 to 2.042 | 0.0016 to 0.0073 |
| Mn–F | 12 | 1.928 | 0.0137 | 0.0027 | 0.0046 | 1.794 to 2.090 | 0.0022 to 0.0077 |
| Pd–F | 18 | 2.024 | 0.0062 | 0.0023 | 0.0034 | 1.954 to 2.163 | 0.0025 to 0.0057 |

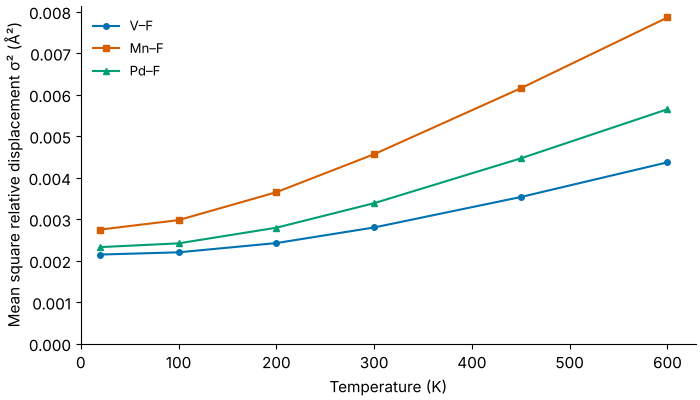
The mean σ² of each kind of near contact in F1. A stiff bond has a small value that rises slowly.

#### Pair distribution

Every pair within 13.5 Å adds a Gaussian of variance σ² at its distance. With ρᵢⱼ(r) the pairs of two elements per Å and per atom, each counted from both of its atoms, ρ the atoms per Å³ and w an element's weight, G(r) = Σ wᵢ·wⱼ·ρᵢⱼ(r)/(⟨w⟩²·r) − 4πr·ρ. Here ρ = 1/14.434. For X-rays w is taken as the atomic number, and for neutrons it is the natural element's scattering length in pymatgen's table. That length is negative for Mn and V, whose pairs with the other elements give negative peaks. At 300 K, in 1/Å²:

| r (Å) | X-rays | neutrons |
| --- | --- | --- |
| 1.20 | −1.04 | −1.04 |
| 1.30 | −1.13 | −1.13 |
| 1.40 | −1.22 | −1.22 |
| 1.50 | −1.31 | −1.31 |
| 1.60 | −1.25 | −1.41 |
| 1.70 | 2.30 | −1.91 |
| 1.80 | 0.79 | −2.49 |
| 1.90 | 2.64 | −1.25 |
| 2.00 | 2.64 | 0.17 |
| 2.10 | 0.04 | −1.19 |
| 2.20 | −0.98 | −1.43 |
| 2.30 | −1.71 | −1.31 |
| 2.40 | −1.26 | 0.81 |
| 2.50 | −0.46 | 3.83 |
| 2.60 | −0.32 | 4.49 |
| 2.70 | −0.67 | 3.37 |
| 2.80 | −0.98 | 2.27 |
| 2.90 | −1.26 | 1.20 |
| 3.00 | −1.44 | 0.37 |
| 3.10 | −1.49 | −0.13 |
| 3.20 | −1.42 | −0.52 |
| 3.30 | −1.23 | −0.82 |
| 3.40 | −0.77 | −0.82 |
| 3.50 | 1.63 | −0.75 |
| 3.60 | 4.73 | −0.93 |
| 3.70 | 2.08 | −1.56 |
| 3.80 | 0.65 | −1.27 |
| 3.90 | −0.05 | −0.93 |
| 4.00 | −0.68 | −1.12 |
| 4.10 | −0.84 | −1.13 |
| 4.20 | −0.52 | −0.74 |
| 4.30 | −0.05 | −0.55 |
| 4.40 | 0.23 | −0.60 |
| 4.50 | 0.41 | −0.43 |
| 4.60 | 0.67 | 0.05 |
| 4.70 | 1.02 | 0.54 |
| 4.80 | 0.97 | 0.92 |
| 4.90 | 0.11 | 1.22 |
| 5.00 | −0.80 | 1.39 |
| 5.10 | −1.07 | 1.45 |
| 5.20 | −0.53 | 1.55 |
| 5.30 | 0.89 | 1.65 |
| 5.40 | 1.56 | 1.37 |
| 5.50 | 0.53 | 0.61 |
| 5.60 | −0.48 | −0.20 |
| 5.70 | −0.69 | −0.68 |
| 5.80 | −0.54 | −0.91 |
| 5.90 | −0.40 | −0.99 |
| 6.00 | −0.50 | −1.01 |
| 6.10 | −0.80 | −1.08 |
| 6.20 | −1.07 | −1.17 |
| 6.30 | −1.13 | −1.14 |
| 6.40 | −1.07 | −0.91 |
| 6.50 | −1.04 | −0.63 |
| 6.60 | −1.18 | −0.51 |
| 6.70 | −1.34 | −0.53 |
| 6.80 | −1.24 | −0.46 |
| 6.90 | −0.79 | −0.12 |
| 7.00 | 0.07 | 0.57 |
| 7.10 | 1.47 | 1.45 |
| 7.20 | 2.25 | 1.97 |
| 7.30 | 1.22 | 1.77 |
| 7.40 | 0.11 | 1.29 |
| 7.50 | 0.11 | 0.90 |
| 7.60 | 0.71 | 0.58 |
| 7.70 | 0.85 | 0.31 |
| 7.80 | 0.07 | 0.03 |
| 7.90 | −0.67 | −0.24 |
| 8.00 | −0.66 | −0.41 |

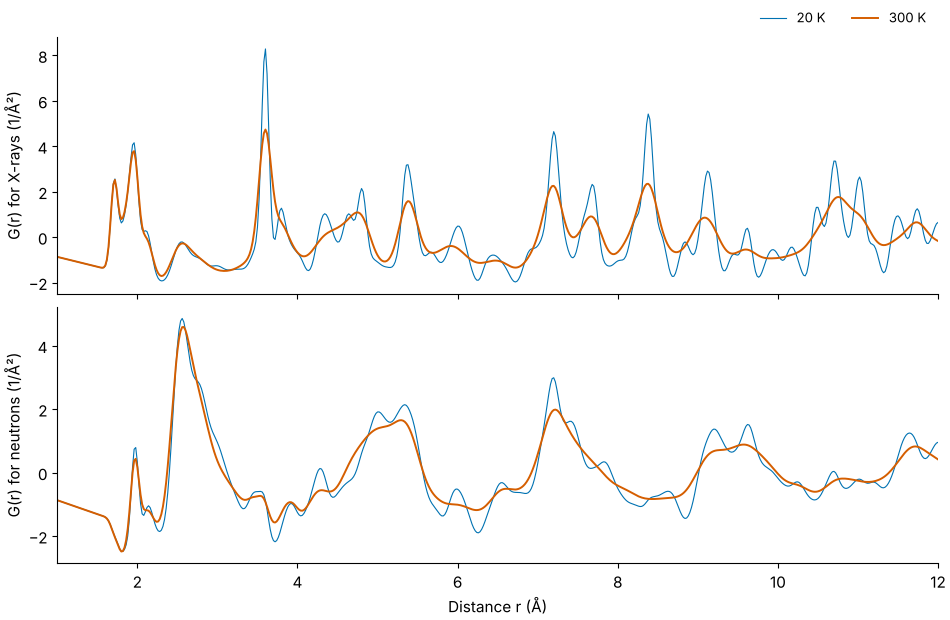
The reduced pair distribution function of F1 at 20 and 300 K, weighted for X-rays and for neutrons. The peaks' widths come from harmonic vibration alone, with no instrument's blur.

#### Kinetic energies and isotopes

An atom's kinetic energy K is half of its share of every mode's energy, and its mean force constant is its mass times its mean square angular frequency. K exceeds the classical 3kT/2 by an amount that, when hot, goes as the force constant over the mass, so among one element's sites the stiffest draws the heavy isotopes most. Modes too soft to count elsewhere are given their classical energy here. For a nominal isotope one unit heavier than the element's mean mass m, whether or not it has one, ln β = (K/kT − 3/2)/(m + 1), to first order in the mass. For the first site below at 300 K that is (50.384/25.852 − 1.5)/(19.00 + 1) = 22.45×10⁻³. Between two phases at equilibrium the difference of their 1000 ln β is the vibrational part of the fractionation, per thousand. In the heaviest elements the nucleus's size matters more.

| Element | Atoms | Nearest neighbour (Å) | K at 20 K (meV) | K at 300 K | K at 600 K | Force constant (N/m) | 1000 ln β at 300 K | At 600 K |
| --- | --- | --- | --- | --- | --- | --- | --- | --- |
| F | 2 | 1.689 | 30.445 | 50.384 | 84.089 | 207 | 22.45 | 6.32 |
| F | 2 | 1.724 | 29.823 | 49.432 | 83.442 | 184 | 20.61 | 5.69 |
| F | 2 | 1.863 | 27.980 | 46.999 | 81.910 | 134 | 15.90 | 4.21 |
| F | 2 | 1.725 | 29.955 | 49.590 | 83.549 | 188 | 20.91 | 5.80 |
| F | 2 | 1.914 | 29.999 | 47.691 | 82.279 | 145 | 17.24 | 4.57 |
| F | 2 | 1.966 | 31.478 | 48.652 | 82.815 | 162 | 19.10 | 5.09 |
| F | 2 | 1.917 | 30.971 | 48.437 | 82.702 | 159 | 18.68 | 4.98 |
| F | 2 | 1.794 | 31.369 | 48.981 | 83.061 | 171 | 19.73 | 5.32 |
| F | 2 | 1.895 | 30.078 | 47.915 | 82.418 | 150 | 17.67 | 4.70 |
| F | 2 | 1.954 | 32.445 | 49.298 | 83.183 | 174 | 20.35 | 5.44 |
| F | 2 | 1.730 | 28.325 | 48.852 | 83.155 | 176 | 19.49 | 5.41 |
| F | 2 | 1.723 | 29.024 | 49.277 | 83.409 | 184 | 20.31 | 5.66 |
| F | 2 | 1.846 | 29.186 | 47.563 | 82.221 | 144 | 16.99 | 4.51 |
| F | 2 | 1.802 | 30.786 | 48.398 | 82.711 | 159 | 18.61 | 4.99 |
| F | 2 | 1.710 | 29.846 | 49.660 | 83.613 | 190 | 21.05 | 5.86 |
| F | 2 | 1.700 | 31.296 | 50.361 | 84.029 | 204 | 22.40 | 6.26 |
| F | 2 | 1.918 | 31.393 | 48.552 | 82.755 | 160 | 18.90 | 5.03 |
| F | 2 | 1.846 | 29.089 | 47.500 | 82.192 | 143 | 16.87 | 4.48 |
| F | 2 | 1.910 | 29.681 | 47.418 | 82.104 | 140 | 16.71 | 4.40 |
| F | 2 | 1.721 | 30.578 | 49.920 | 83.735 | 194 | 21.55 | 5.98 |
| F | 2 | 1.696 | 30.868 | 50.347 | 84.035 | 204 | 22.38 | 6.27 |
| V | 2 | 1.696 | 37.358 | 53.944 | 86.058 | 719 | 11.29 | 3.17 |
| V | 2 | 1.689 | 37.058 | 54.299 | 86.321 | 744 | 11.56 | 3.26 |
| V | 1 | 1.723 | 33.443 | 50.836 | 84.206 | 559 | 8.98 | 2.48 |
| V | 1 | 1.730 | 33.421 | 50.749 | 84.140 | 552 | 8.91 | 2.45 |
| Mn | 1 | 1.794 | 28.952 | 47.800 | 82.410 | 435 | 6.24 | 1.68 |
| Mn | 1 | 1.802 | 28.476 | 47.463 | 82.207 | 416 | 6.01 | 1.61 |
| Pd | 1 | 1.966 | 17.713 | 42.836 | 79.689 | 366 | 1.46 | 0.38 |
| Pd | 1 | 2.107 | 15.345 | 41.510 | 78.960 | 239 | 0.98 | 0.25 |
| Pd | 1 | 1.954 | 17.959 | 42.946 | 79.749 | 377 | 1.50 | 0.39 |
| Pd | 1 | 1.966 | 17.611 | 42.872 | 79.709 | 370 | 1.47 | 0.39 |

### Limits

As a test, six supercells were drawn from the harmonic phonons' own distribution of displacements, with zero-point motion. This is the rms force that the harmonic constants miss in them, as a share of the whole, at the first of 100, 300 and 600 K where it passes 40%. The test's supercell is smaller than the phonons', and has harmonic constants of its own. A large share need not shift an element's mean frequency much.

| T (K) | All atoms of F1 | F | V | Mn | Pd |
| --- | --- | --- | --- | --- | --- |
| 300 | 40% | 46% | 34% | 27% | 24% |

The motion is harmonic, so the peaks are symmetric. These values have no error bar of their own. The potential has no spins, so magnetic order, its heat capacity and its coupling to the lattice are left out. In F1 40% of the rms force at 300 K isn't harmonic, so its values at that temperature and above are rough. No separate long-range electric term is added to the phonons, so the splitting of longitudinal from transverse optical modes is missing at Γ and rough near it.

## Optical properties of MnV3Pd2F21 in polymorph F1

Values are for ordering F1-2 (P-1) alone. It stands for 100% of this polymorph's weight at 300 K, which includes any orderings that have no DFT of their own.

#### Set-up

The cell has 54 atoms, and these vectors in Å, which fix the axes x, y and z and all fractional coordinates: a₁ = (7.1469, -0.0092, 0.0103); a₂ = (-0.8151, 7.1807, -0.0091); a₃ = (-0.6642, -0.1204, 14.8469). The ground state is that of r²SCAN+rVV10 in VASP, at 600 eV on a 3×3×1 mesh, with 474 valence electrons. A Hubbard U − J of 2.5 eV on the d shell of V, 2.5 eV on the d shell of Mn and 2.5 eV on the d shell of Pd is added, as calculated in VASP for this composition, chosen within the range tried to match half of HSE06's gap, and the structure is kept as it was relaxed, without a U and with the relaxation's own spins. The spins are parallel, as in the relaxation, which need not be the lowest order.

```
       N       E                     dE             d eps       ncg     rms          rms(c)
DAV:   1    -0.450024426782E+03   -0.45002E+03   -0.18913E-04  8565   0.109E-01    0.194E-02
DAV:   2    -0.450024428023E+03   -0.12415E-05   -0.12292E-05  4935   0.360E-02    0.171E-02
DAV:   3    -0.450024430631E+03   -0.26079E-05   -0.78574E-06  4230   0.386E-02    0.122E-02
DAV:   4    -0.450024432838E+03   -0.22071E-05   -0.63111E-06  3900   0.259E-02    0.120E-02
DAV:   5    -0.450024434005E+03   -0.11669E-05   -0.38473E-06  3765   0.202E-02
   1 F= -.45002443E+03 E0= -.45002443E+03  d E =-.280873E-14  mag=    10.0000
```

Its density was then held while many empty bands were found on other meshes. ε₂ is the sum of the squared dipoles of all the vertical transitions at each energy, broadened by Gaussians of 0.1 eV, since tetrahedra need too much memory in so large a cell. This treats electrons and holes as independent, so it has no excitons, no local fields and no transitions that need a phonon. These are the optical run's main settings.

```
ENCUT = 600
NBANDS = 460
ISMEAR = 0
SIGMA = 0.1
ISPIN = 2
LDAU = True
LDAUL = -1 2 2 2
LDAUU = 0.0 2.5 2.5 2.5
METAGGA = R2SCAN
LUSE_VDW = True
BPARAM = 11.95
CPARAM = 0.0093
ICHARG = 11
LOPTICS = True
OMEGAMAX = 120
NEDOS = 12001
CSHIFT = 1e-06
```

#### Convergence

On the 2×2×1 mesh VASP's real part begins with the static tensor:

```
  frequency dependent      REAL DIELECTRIC FUNCTION (independent particle, no local field effects) density-density
     E(ev)        X           Y           Z
    0.000000    3.070905    3.068139    3.386475
```

On the 3×3×1 mesh VASP's real part begins with the static tensor:

```
  frequency dependent      REAL DIELECTRIC FUNCTION (independent particle, no local field effects) density-density
     E(ev)        X           Y           Z
    0.000000    3.086793    3.081688    3.385195
```

| Mesh | Distinct points | Bands | Complete to (eV) | Least direct gap (eV) | ε₁(0) along x | Along y | Along z | Mean |
| --- | --- | --- | --- | --- | --- | --- | --- | --- |
| 2×2×1 | 4 | 480 | 28.07 | 0.762 | 3.070 | 3.067 | 3.384 | 3.174 |
| 3×3×1 | 5 | 480 | 27.92 | 0.762 | 3.086 | 3.081 | 3.383 | 3.184 |

A run is complete up to its top band's lowest level, measured from the valence top. VASP rounds the number of bands up to suit its processors, so two meshes can have unlike numbers. The finer mesh is the one used from here on. As a check, the static limit was also summed directly from the dipoles at the mesh's points, as ε = 1 + (8π e²/V) Σ w r²/ΔE, where r² is the squared dipole as a mean over x, y and z, with e² = 14.400 eV Å, V = 761.87 Å³ and w each point's weight with its spins. That gives 3.184, against 3.185 from VASP. Up to 25 eV, where both runs are complete, this sum is 3.044 on the coarser mesh and 3.053 on the finer. The table shows how this sum and the oscillator strengths build up with the transitions' energy.

| Up to (eV) | ε₁(0) so far | Electrons' worth of strength |
| --- | --- | --- |
| 1 | 1.026 | 0.01 |
| 2 | 1.183 | 0.17 |
| 3 | 1.296 | 0.62 |
| 4 | 1.418 | 1.42 |
| 5 | 1.739 | 5.26 |
| 6 | 1.997 | 9.43 |
| 7 | 2.181 | 13.71 |
| 8 | 2.371 | 19.64 |
| 10 | 2.632 | 30.91 |
| 12 | 2.707 | 35.76 |
| 14 | 2.760 | 40.68 |
| 16 | 2.817 | 47.80 |
| 18 | 2.873 | 56.73 |
| 20 | 2.928 | 67.71 |
| 22 | 2.982 | 80.85 |
| 24 | 3.030 | 94.91 |
| 26 | 3.077 | 111.31 |
| 28 | 3.113 | 125.65 |
| 30 | 3.138 | 137.27 |
| all | 3.184 | 180.26 |

A complete set of bands would give about the cell's 474 electrons, so 294 are missing, all in transitions above 27.92 eV. One electron's strength at the energy ΔE adds (4π e² ħ²/mV)/ΔE² = 1.81 eV²/ΔE² to the static permittivity. So the permittivity here is too low, by at most 294 × 1.81/27.92² = 0.68, and by less as far as those transitions lie higher.

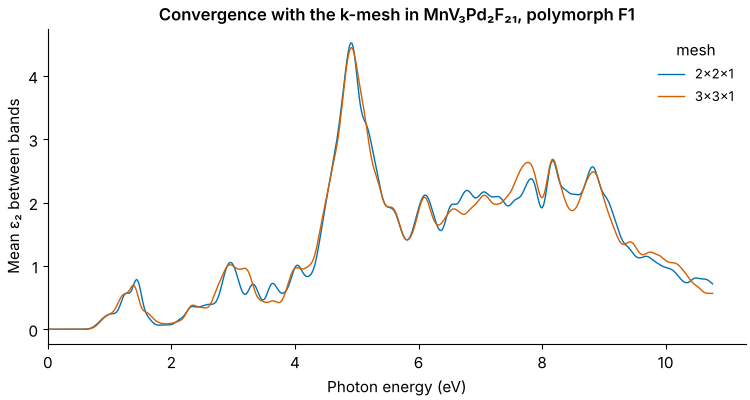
The mean ε₂ of transitions between bands on each k-mesh, as calculated, with no shift and no further smoothing.

#### The gap

The band edges were sought on the finer mesh and in a further run at the held density, at Γ and at the points where the band edges lay without a U. These are VASP's levels in eV round the gap, where the edges and the least direct gap lie.

```
 spin component 2
 k-point     1 :       0.0000    0.0000    0.0000
  band No.  band energies     occupation
    231      -0.0630      1.00000
    232       0.0666      1.00000
    233       0.8421      0.00000
    234       0.8486      0.00000
 spin component 1
 k-point     2 :       0.5000    0.0000    0.0000
  band No.  band energies     occupation
    241      -0.2175      1.00000
    242      -0.0271      1.00000
    243       0.8069      0.00000
    244       0.8274      0.00000
 spin component 1
 k-point     1 :       0.0000    0.0000    0.0000
  band No.  band energies     occupation
    241      -0.0901      1.00000
    242       0.0616      1.00000
    243       0.8237      0.00000
    244       0.8336      0.00000
```

So r²SCAN+rVV10+U has the valence top at Γ, spin 2 and the conduction bottom at (0.5, 0, 0), spin 1, and its gap is 0.8069 − 0.0666 = 0.740 eV. The least direct gap is 0.762 eV, at Γ, spin 1.

A semilocal functional tends to make gaps too narrow, so the levels were calculated again in the hybrid HSE06, with no U. On the mesh first chosen it gave no result, so a second one stands in. It was run at 500 eV on a 1×1×1 mesh, with the points where the band edges lay without a U added at no weight where the mesh lacks them. r²SCAN+U was run first with the same settings and no rVV10, to give the starting orbitals and a gap to compare with.

```
 spin component 1
 k-point     1 :       0.0000    0.0000    0.0000
  band No.  band energies     occupation
    241      -0.1174      1.00000
    242       0.0263      1.00000
    243       0.8098      0.00000
    244       0.8192      0.00000
 k-point     2 :       0.5000    0.0000    0.0000
  band No.  band energies     occupation
    241      -0.2510      1.00000
    242      -0.0499      1.00000
    243       0.7935      0.00000
    244       0.8134      0.00000
 spin component 2
 k-point     1 :       0.0000    0.0000    0.0000
  band No.  band energies     occupation
    231      -0.0690      1.00000
    232       0.0372      1.00000
    233       0.8264      0.00000
    234       0.8304      0.00000
 k-point     2 :       0.5000    0.0000    0.0000
  band No.  band energies     occupation
    231      -0.1786      1.00000
    232      -0.0746      1.00000
    233       0.8176      0.00000
    234       0.8266      0.00000
```

Its gap is 0.7935 − 0.0372 = 0.756 eV, and its least direct gap among these few points 0.783 eV. The hybrid then took these settings and cycles.

```
ENCUT = 500
NBANDS = 272
ISPIN = 2
GGA = PE
LHFCALC = True
HFSCREEN = 0.20787
PRECFOCK = Fast
```

```
       N       E                     dE             d eps       ncg     rms          rms(c)
DAV:   1    -0.389812919783E+03   -0.38981E+03   -0.60846E+00  3896   0.213E+01    0.397E+00
DAV:   2    -0.389838515305E+03   -0.25596E-01   -0.66566E-01  4200   0.683E+00    0.218E+00
DAV:   3    -0.389833586278E+03    0.49290E-02   -0.10783E-01  4296   0.265E+00    0.192E+00
DAV:   4    -0.389827304290E+03    0.62820E-02   -0.26987E-02  3888   0.131E+00    0.143E+00
DAV:   5    -0.389826927818E+03    0.37647E-03   -0.83789E-03  2688   0.624E-01    0.107E+00
DAV:   6    -0.389826805932E+03    0.12189E-03   -0.29796E-03  1752   0.549E-01    0.812E-01
DAV:   7    -0.389826969978E+03   -0.16405E-03   -0.17192E-03  1520   0.411E-01
   1 F= -.38982697E+03 E0= -.38982697E+03  d E =-.234990E-52  mag=    10.0000
```

These are its levels at every point that was run.

```
 spin component 1
 k-point     1 :       0.0000    0.0000    0.0000
  band No.  band energies     occupation
    241      -0.7148      1.00000
    242      -0.5523      1.00000
    243       0.9613      0.00000
    244       0.9776      0.00000
 k-point     2 :       0.5000    0.0000    0.0000
  band No.  band energies     occupation
    241      -0.8180      1.00000
    242      -0.6316      1.00000
    243       0.9330      0.00000
    244       0.9543      0.00000
 spin component 2
 k-point     1 :       0.0000    0.0000    0.0000
  band No.  band energies     occupation
    231      -0.6815      1.00000
    232      -0.5432      1.00000
    233       0.9721      0.00000
    234       0.9734      0.00000
 k-point     2 :       0.5000    0.0000    0.0000
  band No.  band energies     occupation
    231      -0.7717      1.00000
    232      -0.6479      1.00000
    233       0.9493      0.00000
    234       0.9559      0.00000
```

The valence top lies at Γ in spin 2 and the conduction bottom at (0.5, 0, 0) in spin 1, so the gap is 0.9330 − (-0.5432) = 1.476 eV. Among these points the least direct gap is 1.514 eV, at Γ. At the same settings the hybrid thus changes the gap by +0.720 eV. Those settings, with no rVV10, a lower cutoff and fewer points, take the gap from r²SCAN+rVV10+U's 0.740 to 0.756 eV, which no error bar here covers. Against the gap of the spectrum's own bands, HSE06's lies 1.4762 − 0.7403 = 0.7359 eV higher. Moving all their empty levels up by that puts their least direct gap at 0.762 + 0.736 = 1.50 eV.

HSE06's gap in this composition was used in choosing U, so the two gaps aren't independent.

These are the gaps within each spin, from the levels of those two runs.

| Spin | r²SCAN+U (eV) | HSE06 (eV) | Change |
| --- | --- | --- | --- |
| 1 | 0.767 | 1.485 | +0.718 |
| 2 | 0.780 | 1.493 | +0.713 |

Heavy atoms' orbitals make up part of the band edges, so r²SCAN+U was also run with spinors and spin–orbit coupling, self-consistently on a 2×2×1 mesh with the points where the band edges lay without a U added, and with the spins along z. These are the edges without the coupling, and then with it, where each level holds one electron.

```
 spin component 1
 k-point     1 :       0.0000    0.0000    0.0000
  band No.  band energies     occupation
    242      -0.0576      1.00000
    243       0.0761      1.00000
    244       0.8220      0.00000
    245       0.8318      0.00000
 spin component 1
 k-point     2 :       0.5000    0.0000    0.0000
  band No.  band energies     occupation
    242      -0.1685      1.00000
    243      -0.0185      1.00000
    244       0.8053      0.00000
    245       0.8256      0.00000
```

```
 k-point     1 :       0.0000    0.0000    0.0000
  band No.  band energies     occupation
    471      -0.0597      1.00000
    472      -0.0435      1.00000
    473       0.1326      1.00000
    474       0.1407      1.00000
    475       0.8181      0.00000
    476       0.8257      0.00000
    477       0.8313      0.00000
    478       0.8438      0.00000
 k-point     2 :       0.5000    0.0000    0.0000
  band No.  band energies     occupation
    471      -0.1709      1.00000
    472      -0.1650      1.00000
    473       0.0414      1.00000
    474       0.0440      1.00000
    475       0.8027      0.00000
    476       0.8217      0.00000
    477       0.8288      0.00000
    478       0.8412      0.00000
```

The gap goes from 0.8053 − 0.0761 = 0.729 eV to 0.8027 − 0.1407 = 0.662 eV, a change of -0.067 eV. Added to HSE06's gap, that gives 1.41 eV. The spectrum below leaves the coupling out.

#### Which transitions are allowed

A transition's oscillator strength along an axis is f = ΔE |r|² / (ħ²/2m), with r the dipole between its two states, read from VASP's file WAVEDER. It is added up over degenerate levels, for one spin. ħ²/2m is 3.810 eV Å². Here and below, physical constants are CODATA's. V1 is the highest filled band and C1 the lowest empty one. Here a transition counts as allowed if f reaches 0.05 along some axis, as forbidden if it stays under 0.001, and as weak in between. These are the lowest at the points of the further run, among those from at most the 11 highest filled bands to at most the 7 lowest empty ones, with r²SCAN+rVV10+U's own energies.

At Γ:

| ΔE (eV) | Spin | From | To | r² along x, y, z (Å²) | f along x | f along y | f along z | Kind |
| --- | --- | --- | --- | --- | --- | --- | --- | --- |
| 0.762 | 1 | V1 (Pd d 80% and F p 16%) | C1 (V d 80% and F p 19%) | 0.0014, 0.0003, 0.0013 | 0.0003 | 0.0001 | 0.0003 | forbidden |
| 0.772 | 1 | V1 (Pd d 80% and F p 16%) | C2 (V d 77% and F p 20%) | 0.0000, 0.0000, 0.0000 | 0.0000 | 0.0000 | 0.0000 | forbidden |
| 0.775 | 2 | V1 (Pd d 80% and F p 16%) | C1 (V d 80% and F p 19%) | 0.0007, 0.0007, 0.0060 | 0.0001 | 0.0001 | 0.0012 | weak |
| 0.782 | 2 | V1 (Pd d 80% and F p 16%) | C2 (V d 79% and F p 19%) | 0.0000, 0.0000, 0.0000 | 0.0000 | 0.0000 | 0.0000 | forbidden |
| 0.785 | 1 | V1 (Pd d 80% and F p 16%) | C3 (V d 80% and F p 19%) | 0.0000, 0.0135, 0.0468 | 0.0000 | 0.0028 | 0.0096 | weak |
| 0.802 | 1 | V1 (Pd d 80% and F p 16%) | C4 (V d 77% and F p 19%) | 0.0000, 0.0000, 0.0000 | 0.0000 | 0.0000 | 0.0000 | forbidden |
| 0.809 | 2 | V1 (Pd d 80% and F p 16%) | C3 (V d 79% and F p 19%) | 0.0000, 0.0000, 0.0000 | 0.0000 | 0.0000 | 0.0000 | forbidden |
| 0.828 | 2 | V1 (Pd d 80% and F p 16%) | C4 (V d 80% and F p 19%) | 0.0000, 0.0126, 0.0178 | 0.0000 | 0.0027 | 0.0039 | weak |
| 0.857 | 1 | V1 (Pd d 80% and F p 16%) | C5 (V d 80% and F p 19%) | 0.0011, 0.0012, 0.0008 | 0.0002 | 0.0003 | 0.0002 | forbidden |
| 0.869 | 2 | V1 (Pd d 80% and F p 16%) | C5 (V d 79% and F p 18%) | 0.0000, 0.0000, 0.0000 | 0.0000 | 0.0000 | 0.0000 | forbidden |
| 0.874 | 1 | V1 (Pd d 80% and F p 16%) | C6 (V d 78% and F p 19%) | 0.0000, 0.0000, 0.0000 | 0.0000 | 0.0000 | 0.0000 | forbidden |
| 0.888 | 2 | V1 (Pd d 80% and F p 16%) | C6 (V d 80% and F p 20%) | 0.0003, 0.0005, 0.0004 | 0.0001 | 0.0001 | 0.0001 | forbidden |

At (0.5, 0, 0):

| ΔE (eV) | Spin | From | To | r² along x, y, z (Å²) | f along x | f along y | f along z | Kind |
| --- | --- | --- | --- | --- | --- | --- | --- | --- |
| 0.834 | 1 | V1 (Pd d 82% and F p 14%) | C1 (V d 80% and F p 19%) | 0.0062, 0.0022, 0.0013 | 0.0014 | 0.0005 | 0.0003 | weak |
| 0.855 | 1 | V1 (Pd d 82% and F p 14%) | C2 (V d 78% and F p 20%) | 0.0000, 0.0000, 0.0000 | 0.0000 | 0.0000 | 0.0000 | forbidden |
| 0.863 | 2 | V1 (Pd d 82% and F p 14%) | C1 (V d 80% and F p 19%) | 0.0066, 0.0002, 0.0111 | 0.0015 | 0.0000 | 0.0025 | weak |
| 0.874 | 2 | V1 (Pd d 82% and F p 14%) | C2 (V d 79% and F p 19%) | 0.0000, 0.0000, 0.0000 | 0.0000 | 0.0000 | 0.0000 | forbidden |
| 0.884 | 1 | V1 (Pd d 82% and F p 14%) | C3 (V d 80% and F p 19%) | 0.0001, 0.0075, 0.0411 | 0.0000 | 0.0018 | 0.0095 | weak |
| 0.913 | 2 | V1 (Pd d 82% and F p 14%) | C3 (V d 78% and F p 19%) | 0.0000, 0.0000, 0.0000 | 0.0000 | 0.0000 | 0.0000 | forbidden |
| 0.914 | 1 | V1 (Pd d 82% and F p 14%) | C4 (V d 78% and F p 19%) | 0.0000, 0.0000, 0.0000 | 0.0000 | 0.0000 | 0.0000 | forbidden |
| 0.924 | 2 | V1 (Pd d 82% and F p 14%) | C4 (V d 80% and F p 19%) | 0.0001, 0.0085, 0.0227 | 0.0000 | 0.0021 | 0.0055 | weak |
| 0.944 | 1 | V1 (Pd d 82% and F p 14%) | C5 (V d 80% and F p 19%) | 0.0010, 0.0018, 0.0056 | 0.0002 | 0.0004 | 0.0014 | weak |
| 0.970 | 1 | V1 (Pd d 82% and F p 14%) | C6 (V d 79% and F p 19%) | 0.0000, 0.0000, 0.0000 | 0.0000 | 0.0000 | 0.0000 | forbidden |
| 0.974 | 2 | V1 (Pd d 82% and F p 14%) | C5 (V d 79% and F p 19%) | 0.0000, 0.0000, 0.0000 | 0.0000 | 0.0000 | 0.0000 | forbidden |
| 0.976 | 2 | V1 (Pd d 82% and F p 14%) | C6 (V d 80% and F p 19%) | 0.0031, 0.0010, 0.0116 | 0.0008 | 0.0003 | 0.0030 | weak |

The lowest transition, at Γ, goes from Pd d 80% and F p 16% to V d 80% and F p 19%. It is forbidden. None of the transitions listed is allowed.

#### The spectrum

These are rows of VASP's imaginary part, every 0.1 eV and then every 0.5, on the 3×3×1 mesh, from just under the gap, before any shift.

```
  frequency dependent IMAGINARY DIELECTRIC FUNCTION (independent particle, no local field effects) density-density
     E(ev)      X         Y         Z
    0.500000    0.000001    0.000003    0.000009
    0.600000    0.000110    0.000329    0.001122
    0.700000    0.002328    0.007837    0.025315
    0.800000    0.014617    0.045571    0.155887
    0.900000    0.042002    0.087421    0.381580
    1.000000    0.067669    0.099114    0.545737
    1.100000    0.079105    0.142752    0.798872
    1.200000    0.098840    0.167802    1.317126
    1.300000    0.128402    0.109901    1.536320
    1.400000    0.151053    0.078214    1.837799
    1.500000    0.095025    0.054927    1.020471
    1.600000    0.091573    0.064180    0.639062
    1.700000    0.090674    0.072240    0.356637
    1.800000    0.065566    0.060337    0.190060
    1.900000    0.046012    0.052468    0.161857
    2.000000    0.042251    0.065756    0.176198
    2.100000    0.045184    0.086270    0.224200
    2.200000    0.067932    0.143560    0.358180
    2.300000    0.085813    0.262737    0.705587
    2.400000    0.118599    0.280478    0.696086
    2.500000    0.265153    0.309517    0.465000
    2.600000    0.434444    0.368689    0.279335
    2.700000    0.640178    0.778829    0.247354
    2.800000    0.797059    1.134791    0.423805
    2.900000    1.190633    1.309137    0.481594
    3.000000    1.346885    1.161730    0.479325
    3.100000    1.270119    1.229371    0.361702
    3.200000    1.297287    1.403696    0.191839
    3.300000    1.072649    0.963486    0.196969
    3.400000    0.619863    0.680199    0.195733
    3.500000    0.422819    0.619953    0.257263
    3.600000    0.460825    0.490992    0.359906
    3.700000    0.556268    0.394519    0.359861
    3.800000    0.648826    0.436706    0.360055
    3.900000    1.067514    0.739657    0.438793
    4.000000    1.333171    0.892075    0.662800
    4.100000    1.225479    0.773935    0.854597
    4.200000    1.041745    0.914068    0.973822
    4.300000    0.941060    1.162464    1.226824
    4.400000    1.407294    1.559050    1.639317
    4.500000    2.051320    1.846253    2.199629
    4.600000    2.484979    2.211920    2.890512
    4.700000    3.060526    2.636366    3.359061
    4.800000    4.203263    3.547675    3.856154
    4.900000    5.065780    4.323527    3.953961
    5.000000    4.189797    4.307574    3.885130
    5.100000    2.935285    3.473112    4.267555
    5.200000    2.280032    2.428148    4.069123
    5.300000    1.880479    2.132596    3.372059
    5.400000    1.757095    2.151274    2.506282
    5.500000    1.890995    2.086512    1.824182
    5.600000    1.932042    1.991859    1.776071
    5.700000    1.720264    1.592836    1.596102
    5.800000    1.318465    1.321390    1.607978
    5.900000    1.280082    1.426899    1.822144
    6.000000    1.574616    1.601787    2.426597
    6.100000    1.706950    1.762491    2.800339
    6.200000    1.521064    1.770697    2.259677
    6.300000    1.506954    1.766389    1.670825
    6.400000    1.871758    1.916165    1.330415
    6.500000    2.384374    1.981071    1.184321
    6.600000    2.571550    2.039056    1.097495
    6.700000    2.291776    2.169687    1.017693
    6.800000    2.227114    2.270862    1.048018
    6.900000    2.348508    2.408678    1.112378
    7.000000    2.480421    2.538146    1.197600
    7.100000    2.469710    2.404315    1.400687
    7.200000    2.167238    2.211960    1.583309
    7.300000    2.050047    2.232031    1.668167
    7.400000    2.071552    2.188255    1.900984
    7.500000    2.257961    2.359332    1.946837
    7.600000    2.572407    2.537202    2.131306
    7.700000    2.705680    2.485032    2.576069
    7.800000    2.612157    2.354394    2.893588
    7.900000    2.398019    2.151160    2.555004
    8.000000    2.344909    1.989681    1.911345
    8.100000    3.132361    2.380292    1.906791
    8.200000    3.396181    2.569243    1.977121
    8.300000    2.741250    2.272597    1.792788
    8.400000    2.002964    2.045567    1.863776
    8.500000    1.560590    1.987007    2.046750
    8.600000    1.616479    2.174435    2.272548
    8.700000    2.023035    2.434969    2.434692
    8.800000    2.294105    2.762485    2.370311
    8.900000    2.117143    2.527518    2.497942
    9.000000    1.651794    1.899082    2.631727
    9.100000    1.273270    1.506769    2.533985
    9.200000    1.072770    1.343399    2.104248
    9.300000    1.085103    1.207310    1.735463
    9.400000    1.164413    1.182606    1.766119
    9.500000    1.184621    1.131096    1.652491
    9.600000    1.175663    1.035997    1.346223
    9.700000    1.174248    1.049550    1.376361
    9.800000    1.149185    1.111320    1.367745
    9.900000    1.198262    1.176921    1.136303
   10.000000    1.212864    1.187243    0.853562
   10.100000    1.168836    1.164836    0.818020
   10.200000    1.083002    1.079946    0.880556
   10.300000    0.952970    0.940782    0.841197
   10.400000    0.815176    0.808525    0.725586
   10.500000    0.789056    0.697067    0.566409
   10.600000    0.694586    0.632216    0.454116
   10.700000    0.610704    0.628373    0.459504
   11.000000    0.683037    0.676525    0.599529
   11.500000    0.427970    0.442345    0.456089
   12.000000    0.559062    0.559759    0.600095
   12.500000    0.542333    0.516546    0.600071
   13.000000    0.543388    0.507730    0.588110
   13.500000    0.520175    0.552913    0.505235
   14.000000    0.570651    0.565357    0.573143
   14.500000    0.665321    0.577290    0.635672
   15.000000    0.663855    0.660087    0.679025
   15.500000    0.667802    0.701022    0.734616
   16.000000    0.715745    0.703080    0.757820
   16.500000    0.689705    0.731546    0.793898
   17.000000    0.745095    0.718349    0.754245
   17.500000    0.773823    0.789748    0.836858
   18.000000    0.811561    0.793055    0.795944
   18.500000    0.860883    0.793418    0.790641
   19.000000    0.851431    0.783807    0.806164
   19.500000    0.868596    0.839178    0.837502
   20.000000    0.915154    0.928058    0.809303
   20.500000    0.916433    0.880446    0.860798
   21.000000    0.926097    0.907097    0.918448
   21.500000    0.914635    0.852723    0.915503
   22.000000    0.890772    0.915132    0.847728
   22.500000    0.916937    0.878022    0.855659
   23.000000    0.865455    0.844525    0.866014
   23.500000    0.821233    0.842540    0.821200
   24.000000    0.882031    0.851153    0.882165
```

Every transition under 30 eV was moved up by the 0.736 eV that brings the gap to HSE06's, with its dipole kept, and ε₁ was found again. That takes the mean static permittivity from 3.18 to 2.92, with principal values from 2.76 to 3.08.

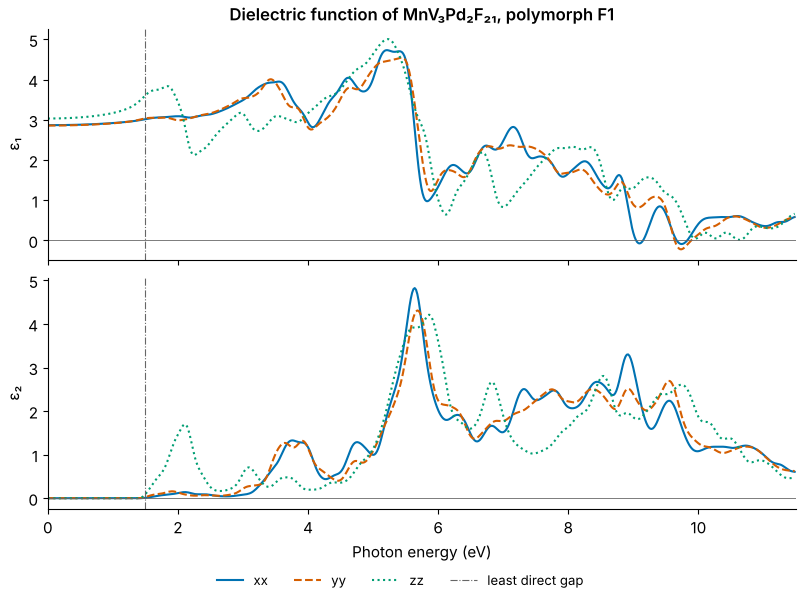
The real (top) and imaginary (bottom) diagonal parts of the dielectric tensor from independent transitions in r²SCAN+rVV10+U, moved up by 0.74 eV to HSE06's gap, smoothed by 0.05 eV.

The table gives the tensor that results, in the axes above, each value as a mean over 0.02 eV. The complex index is n + ik = √ε, the absorption coefficient is α = 4πk/λ, and the reflectance face on is |(√ε − 1)/(√ε + 1)|². In the table n, k and α are those of the mean of the tensor's diagonal, and R is the mean over its three principal polarisations.

| Energy (eV) | ε₁ xx | ε₁ yy | ε₁ zz | ε₁ xy | ε₁ xz | ε₁ yz | ε₂ xx | ε₂ yy | ε₂ zz | ε₂ xy | ε₂ xz | ε₂ yz | n | k | α (1/µm) | R (%) |
| --- | --- | --- | --- | --- | --- | --- | --- | --- | --- | --- | --- | --- | --- | --- | --- | --- |
| 0.0 | 2.87 | 2.86 | 3.03 | -0.07 | 0.02 | 0.10 | 0.00 | 0.00 | 0.00 | 0.00 | 0.00 | 0.00 | 1.708 | 0.000 | 0.00 | 6.8 |
| 0.5 | 2.88 | 2.87 | 3.06 | -0.08 | 0.01 | 0.11 | 0.00 | 0.00 | 0.00 | 0.00 | 0.00 | 0.00 | 1.713 | 0.000 | 0.00 | 6.9 |
| 0.6 | 2.88 | 2.88 | 3.07 | -0.08 | 0.01 | 0.11 | 0.00 | 0.00 | 0.00 | 0.00 | 0.00 | 0.00 | 1.716 | 0.000 | 0.00 | 6.9 |
| 0.7 | 2.89 | 2.88 | 3.09 | -0.08 | 0.01 | 0.11 | 0.00 | 0.00 | 0.00 | 0.00 | 0.00 | 0.00 | 1.719 | 0.000 | 0.00 | 7.0 |
| 0.8 | 2.90 | 2.89 | 3.11 | -0.08 | 0.01 | 0.11 | 0.00 | 0.00 | 0.00 | 0.00 | 0.00 | 0.00 | 1.722 | 0.000 | 0.00 | 7.0 |
| 0.9 | 2.91 | 2.90 | 3.14 | -0.08 | 0.01 | 0.11 | 0.00 | 0.00 | 0.00 | 0.00 | 0.00 | 0.00 | 1.727 | 0.000 | 0.00 | 7.1 |
| 1.0 | 2.92 | 2.91 | 3.17 | -0.08 | 0.01 | 0.11 | 0.00 | 0.00 | 0.00 | 0.00 | 0.00 | 0.00 | 1.732 | 0.000 | 0.00 | 7.2 |
| 1.1 | 2.93 | 2.93 | 3.21 | -0.08 | 0.01 | 0.11 | 0.00 | 0.00 | 0.00 | 0.00 | 0.00 | 0.00 | 1.738 | 0.000 | 0.00 | 7.3 |
| 1.2 | 2.95 | 2.94 | 3.26 | -0.08 | 0.00 | 0.12 | 0.00 | 0.00 | 0.00 | 0.00 | 0.00 | 0.00 | 1.746 | 0.000 | 0.00 | 7.4 |
| 1.3 | 2.96 | 2.97 | 3.33 | -0.09 | 0.00 | 0.12 | 0.00 | 0.00 | 0.00 | 0.00 | 0.00 | 0.00 | 1.757 | 0.000 | 0.00 | 7.5 |
| 1.4 | 2.99 | 3.00 | 3.45 | -0.09 | 0.00 | 0.11 | 0.00 | 0.00 | 0.00 | 0.00 | 0.00 | 0.00 | 1.773 | 0.000 | 0.00 | 7.8 |
| 1.5 | 3.02 | 3.04 | 3.62 | -0.10 | 0.00 | 0.10 | 0.01 | 0.03 | 0.09 | 0.00 | 0.01 | -0.04 | 1.796 | 0.012 | 0.18 | 8.1 |
| 1.6 | 3.05 | 3.05 | 3.74 | -0.11 | -0.01 | 0.17 | 0.03 | 0.08 | 0.30 | 0.00 | 0.03 | -0.12 | 1.811 | 0.038 | 0.61 | 8.3 |
| 1.7 | 3.06 | 3.04 | 3.74 | -0.12 | -0.07 | 0.32 | 0.06 | 0.10 | 0.50 | -0.01 | 0.05 | -0.07 | 1.812 | 0.060 | 1.04 | 8.4 |
| 1.8 | 3.06 | 3.06 | 3.83 | -0.13 | -0.15 | 0.37 | 0.08 | 0.12 | 0.67 | -0.02 | 0.00 | 0.10 | 1.823 | 0.079 | 1.44 | 8.6 |
| 1.9 | 3.08 | 3.03 | 3.83 | -0.12 | -0.17 | 0.28 | 0.09 | 0.17 | 1.15 | -0.05 | -0.11 | 0.26 | 1.825 | 0.129 | 2.48 | 8.8 |
| 2.0 | 3.09 | 2.98 | 3.44 | -0.10 | -0.16 | 0.13 | 0.12 | 0.13 | 1.45 | -0.06 | -0.20 | 0.27 | 1.787 | 0.158 | 3.21 | 8.6 |
| 2.1 | 3.08 | 3.01 | 2.98 | -0.08 | -0.06 | 0.05 | 0.15 | 0.09 | 1.81 | -0.08 | -0.38 | 0.28 | 1.749 | 0.195 | 4.15 | 8.7 |
| 2.2 | 3.04 | 3.04 | 2.06 | -0.05 | 0.22 | -0.08 | 0.11 | 0.06 | 1.35 | -0.06 | -0.31 | 0.19 | 1.655 | 0.154 | 3.43 | 7.5 |
| 2.3 | 3.09 | 3.10 | 2.19 | -0.06 | 0.22 | -0.06 | 0.09 | 0.06 | 0.71 | -0.04 | -0.16 | 0.09 | 1.673 | 0.085 | 1.98 | 6.7 |
| 2.4 | 3.11 | 3.13 | 2.26 | -0.06 | 0.25 | -0.06 | 0.10 | 0.07 | 0.48 | -0.04 | -0.11 | 0.05 | 1.684 | 0.064 | 1.56 | 6.7 |
| 2.5 | 3.13 | 3.16 | 2.44 | -0.06 | 0.23 | -0.04 | 0.08 | 0.07 | 0.23 | -0.03 | -0.02 | 0.00 | 1.706 | 0.037 | 0.93 | 6.8 |
| 2.6 | 3.18 | 3.21 | 2.66 | -0.06 | 0.17 | -0.02 | 0.05 | 0.05 | 0.16 | -0.02 | 0.00 | -0.02 | 1.737 | 0.026 | 0.67 | 7.3 |
| 2.7 | 3.25 | 3.29 | 2.83 | -0.07 | 0.15 | -0.01 | 0.04 | 0.06 | 0.17 | -0.01 | 0.00 | -0.04 | 1.766 | 0.025 | 0.69 | 7.7 |
| 2.8 | 3.32 | 3.36 | 2.97 | -0.08 | 0.15 | 0.01 | 0.04 | 0.08 | 0.21 | -0.01 | 0.00 | -0.08 | 1.794 | 0.031 | 0.87 | 8.1 |
| 2.9 | 3.40 | 3.47 | 3.12 | -0.09 | 0.16 | 0.02 | 0.06 | 0.11 | 0.29 | -0.01 | 0.02 | -0.11 | 1.826 | 0.042 | 1.23 | 8.6 |
| 3.0 | 3.48 | 3.55 | 3.21 | -0.09 | 0.15 | 0.09 | 0.08 | 0.23 | 0.59 | -0.03 | 0.04 | -0.24 | 1.850 | 0.081 | 2.45 | 9.0 |
| 3.1 | 3.61 | 3.54 | 2.89 | -0.08 | 0.11 | 0.33 | 0.10 | 0.28 | 0.75 | -0.02 | 0.06 | -0.18 | 1.832 | 0.103 | 3.25 | 8.9 |
| 3.2 | 3.77 | 3.62 | 2.70 | -0.09 | 0.09 | 0.32 | 0.20 | 0.30 | 0.54 | 0.00 | 0.04 | 0.02 | 1.836 | 0.095 | 3.07 | 8.8 |
| 3.3 | 3.86 | 3.78 | 2.75 | -0.13 | 0.09 | 0.27 | 0.37 | 0.31 | 0.33 | 0.01 | 0.03 | 0.03 | 1.863 | 0.091 | 3.03 | 9.1 |
| 3.4 | 3.94 | 4.05 | 2.94 | -0.17 | 0.08 | 0.32 | 0.57 | 0.60 | 0.23 | -0.03 | 0.01 | 0.08 | 1.913 | 0.122 | 4.19 | 9.9 |
| 3.5 | 3.93 | 3.94 | 3.12 | -0.12 | 0.11 | 0.29 | 0.74 | 1.04 | 0.35 | -0.10 | -0.02 | 0.23 | 1.922 | 0.185 | 6.56 | 10.3 |
| 3.6 | 3.97 | 3.66 | 3.07 | -0.09 | 0.18 | 0.13 | 1.02 | 1.28 | 0.49 | 0.00 | 0.00 | 0.30 | 1.904 | 0.244 | 8.90 | 10.3 |
| 3.7 | 3.69 | 3.31 | 3.01 | -0.25 | 0.20 | -0.01 | 1.33 | 1.25 | 0.48 | -0.05 | 0.11 | 0.19 | 1.848 | 0.275 | 10.32 | 9.8 |
| 3.8 | 3.37 | 3.34 | 2.93 | -0.18 | 0.07 | 0.03 | 1.32 | 1.11 | 0.43 | -0.25 | 0.17 | 0.07 | 1.811 | 0.264 | 10.17 | 9.2 |
| 3.9 | 3.23 | 3.19 | 2.99 | 0.02 | -0.01 | 0.10 | 1.27 | 1.38 | 0.23 | -0.21 | 0.06 | 0.07 | 1.791 | 0.268 | 10.59 | 9.1 |
| 4.0 | 2.90 | 2.74 | 3.17 | -0.01 | 0.04 | 0.09 | 1.24 | 1.18 | 0.19 | -0.09 | 0.00 | 0.10 | 1.733 | 0.251 | 10.16 | 8.3 |
| 4.1 | 2.78 | 2.78 | 3.30 | 0.00 | 0.09 | 0.07 | 0.75 | 0.76 | 0.20 | -0.12 | -0.01 | 0.08 | 1.726 | 0.165 | 6.84 | 7.6 |
| 4.2 | 3.06 | 2.95 | 3.46 | 0.05 | 0.13 | 0.08 | 0.46 | 0.65 | 0.22 | -0.04 | 0.01 | 0.07 | 1.781 | 0.126 | 5.35 | 8.1 |
| 4.3 | 3.39 | 3.04 | 3.58 | -0.01 | 0.15 | 0.10 | 0.42 | 0.53 | 0.33 | 0.00 | 0.06 | 0.06 | 1.831 | 0.117 | 5.09 | 8.8 |
| 4.4 | 3.59 | 3.22 | 3.61 | -0.01 | 0.12 | 0.10 | 0.54 | 0.42 | 0.37 | -0.02 | 0.11 | 0.08 | 1.868 | 0.120 | 5.33 | 9.3 |
| 4.5 | 3.81 | 3.53 | 3.75 | 0.02 | 0.09 | 0.10 | 0.56 | 0.38 | 0.34 | 0.02 | 0.10 | 0.07 | 1.926 | 0.111 | 5.07 | 10.1 |
| 4.6 | 4.10 | 3.81 | 3.97 | 0.02 | 0.09 | 0.12 | 0.89 | 0.62 | 0.40 | 0.11 | 0.09 | 0.09 | 1.996 | 0.160 | 7.44 | 11.3 |
| 4.7 | 3.94 | 3.78 | 4.20 | -0.09 | 0.11 | 0.09 | 1.30 | 0.88 | 0.57 | 0.27 | 0.13 | 0.14 | 2.007 | 0.229 | 10.89 | 11.8 |
| 4.8 | 3.71 | 3.75 | 4.30 | -0.35 | 0.04 | -0.01 | 1.28 | 0.81 | 0.81 | 0.24 | 0.18 | 0.11 | 1.994 | 0.242 | 11.77 | 11.7 |
| 4.9 | 3.70 | 4.04 | 4.41 | -0.45 | -0.03 | -0.02 | 1.13 | 0.84 | 0.92 | 0.05 | 0.14 | -0.02 | 2.026 | 0.238 | 11.80 | 12.1 |
| 5.0 | 3.98 | 4.26 | 4.64 | -0.42 | -0.04 | 0.09 | 0.94 | 1.07 | 1.12 | -0.08 | 0.11 | -0.11 | 2.087 | 0.250 | 12.65 | 12.9 |
| 5.1 | 4.56 | 4.44 | 4.87 | -0.42 | -0.10 | 0.18 | 1.18 | 1.41 | 1.47 | -0.12 | 0.09 | -0.08 | 2.173 | 0.311 | 16.08 | 14.5 |
| 5.2 | 4.77 | 4.44 | 5.02 | -0.46 | -0.16 | 0.23 | 1.84 | 1.74 | 1.98 | -0.21 | -0.03 | -0.08 | 2.218 | 0.418 | 22.03 | 15.7 |
| 5.3 | 4.68 | 4.50 | 4.97 | -0.46 | -0.06 | 0.37 | 2.33 | 2.08 | 2.65 | -0.28 | -0.24 | -0.10 | 2.234 | 0.526 | 28.26 | 16.7 |
| 5.4 | 4.72 | 4.52 | 4.62 | -0.54 | 0.26 | 0.53 | 2.80 | 2.46 | 3.21 | -0.36 | -0.22 | 0.09 | 2.240 | 0.631 | 34.51 | 17.7 |
| 5.5 | 4.62 | 4.57 | 4.18 | -0.64 | 0.28 | 0.44 | 3.76 | 3.17 | 3.71 | -0.64 | 0.11 | 0.35 | 2.253 | 0.787 | 43.86 | 19.4 |
| 5.6 | 3.55 | 3.90 | 3.47 | -0.45 | 0.03 | 0.29 | 4.89 | 4.12 | 3.94 | -1.18 | 0.05 | 0.34 | 2.155 | 1.002 | 56.87 | 21.1 |
| 5.7 | 1.63 | 2.65 | 3.00 | 0.32 | 0.19 | 0.37 | 4.68 | 4.40 | 3.90 | -1.38 | -0.12 | 0.34 | 1.922 | 1.126 | 65.03 | 21.6 |
| 5.8 | 0.89 | 1.48 | 2.70 | 0.92 | 0.41 | 0.29 | 3.32 | 3.86 | 4.10 | -0.88 | 0.07 | 0.69 | 1.705 | 1.103 | 64.81 | 20.7 |
| 5.9 | 1.06 | 1.13 | 1.71 | 0.89 | 0.24 | -0.18 | 2.46 | 2.74 | 4.28 | -0.27 | 0.37 | 0.59 | 1.536 | 1.029 | 61.52 | 18.7 |
| 6.0 | 1.32 | 1.54 | 0.99 | 0.69 | -0.02 | -0.09 | 1.99 | 2.18 | 3.60 | -0.03 | 0.28 | 0.28 | 1.445 | 0.895 | 54.46 | 15.3 |
| 6.1 | 1.66 | 1.76 | 0.56 | 0.48 | -0.04 | -0.04 | 1.77 | 2.15 | 2.88 | 0.10 | 0.10 | 0.38 | 1.406 | 0.806 | 49.82 | 13.4 |
| 6.2 | 1.90 | 1.74 | 0.82 | 0.38 | 0.07 | -0.16 | 1.84 | 2.11 | 1.95 | 0.06 | 0.03 | 0.33 | 1.406 | 0.698 | 43.88 | 11.0 |
| 6.3 | 1.84 | 1.67 | 1.30 | 0.36 | 0.16 | -0.13 | 1.94 | 2.04 | 1.80 | 0.15 | 0.07 | 0.23 | 1.433 | 0.672 | 42.88 | 10.2 |
| 6.4 | 1.67 | 1.52 | 1.44 | 0.20 | 0.21 | -0.11 | 1.83 | 1.76 | 1.67 | 0.22 | 0.16 | 0.22 | 1.393 | 0.629 | 40.80 | 9.0 |
| 6.5 | 1.68 | 1.75 | 1.78 | 0.07 | 0.17 | -0.09 | 1.45 | 1.37 | 1.56 | 0.13 | 0.26 | 0.17 | 1.415 | 0.516 | 34.01 | 7.2 |
| 6.6 | 2.07 | 2.14 | 2.09 | 0.04 | 0.10 | -0.03 | 1.25 | 1.37 | 1.72 | 0.05 | 0.32 | 0.19 | 1.525 | 0.475 | 31.75 | 7.6 |
| 6.7 | 2.38 | 2.31 | 2.26 | 0.07 | 0.03 | -0.03 | 1.45 | 1.54 | 2.17 | -0.01 | 0.36 | 0.26 | 1.613 | 0.534 | 36.25 | 9.4 |
| 6.8 | 2.33 | 2.36 | 1.80 | 0.10 | -0.11 | -0.09 | 1.70 | 1.71 | 2.75 | 0.01 | 0.38 | 0.31 | 1.604 | 0.640 | 44.09 | 11.1 |
| 6.9 | 2.22 | 2.27 | 0.98 | 0.03 | -0.20 | -0.20 | 1.60 | 1.80 | 2.52 | -0.04 | 0.23 | 0.31 | 1.501 | 0.656 | 45.89 | 11.3 |
| 7.0 | 2.46 | 2.30 | 0.79 | 0.14 | -0.15 | -0.28 | 1.47 | 1.75 | 1.86 | -0.14 | 0.17 | 0.24 | 1.476 | 0.574 | 40.74 | 10.2 |
| 7.1 | 2.81 | 2.38 | 0.96 | 0.31 | -0.17 | -0.33 | 1.70 | 1.86 | 1.43 | -0.08 | 0.15 | 0.14 | 1.531 | 0.544 | 39.16 | 9.7 |
| 7.2 | 2.83 | 2.33 | 1.19 | 0.37 | -0.19 | -0.34 | 2.23 | 1.96 | 1.23 | 0.13 | 0.11 | 0.00 | 1.565 | 0.577 | 42.07 | 9.7 |
| 7.3 | 2.42 | 2.32 | 1.38 | 0.25 | -0.16 | -0.25 | 2.57 | 2.00 | 1.13 | 0.33 | 0.02 | -0.13 | 1.554 | 0.611 | 45.20 | 9.7 |
| 7.4 | 2.02 | 2.35 | 1.56 | 0.00 | -0.09 | -0.12 | 2.39 | 2.11 | 1.03 | 0.34 | 0.02 | -0.18 | 1.530 | 0.604 | 45.28 | 9.4 |
| 7.5 | 2.07 | 2.28 | 1.80 | -0.06 | -0.06 | 0.01 | 2.21 | 2.24 | 1.02 | 0.22 | 0.02 | -0.17 | 1.548 | 0.590 | 44.82 | 9.5 |
| 7.6 | 2.09 | 2.18 | 1.97 | -0.06 | -0.02 | 0.09 | 2.31 | 2.37 | 1.09 | 0.20 | 0.04 | -0.09 | 1.568 | 0.613 | 47.21 | 10.1 |
| 7.7 | 2.02 | 2.04 | 2.13 | -0.08 | -0.02 | 0.13 | 2.41 | 2.49 | 1.16 | 0.23 | 0.11 | -0.03 | 1.573 | 0.642 | 50.10 | 10.7 |
| 7.8 | 1.78 | 1.74 | 2.29 | -0.23 | -0.08 | 0.13 | 2.52 | 2.50 | 1.33 | 0.25 | 0.11 | 0.05 | 1.550 | 0.683 | 53.96 | 11.5 |
| 7.9 | 1.54 | 1.64 | 2.30 | -0.34 | -0.06 | 0.08 | 2.28 | 2.26 | 1.54 | 0.12 | 0.09 | 0.04 | 1.509 | 0.671 | 53.71 | 11.1 |
| 8.0 | 1.66 | 1.69 | 2.30 | -0.38 | -0.10 | 0.17 | 2.06 | 2.23 | 1.62 | -0.02 | 0.13 | 0.00 | 1.518 | 0.650 | 52.71 | 10.7 |
| 8.1 | 1.81 | 1.71 | 2.35 | -0.37 | -0.17 | 0.30 | 2.06 | 2.18 | 1.82 | -0.17 | 0.09 | 0.07 | 1.543 | 0.654 | 53.66 | 10.8 |
| 8.2 | 1.96 | 1.79 | 2.23 | -0.29 | -0.16 | 0.39 | 2.17 | 2.29 | 1.94 | -0.30 | 0.02 | 0.27 | 1.567 | 0.680 | 56.51 | 11.2 |
| 8.3 | 1.98 | 1.67 | 2.32 | -0.20 | -0.17 | 0.30 | 2.46 | 2.49 | 2.03 | -0.43 | -0.03 | 0.54 | 1.589 | 0.732 | 61.57 | 12.1 |
| 8.4 | 1.72 | 1.42 | 2.32 | 0.04 | -0.06 | 0.05 | 2.69 | 2.51 | 2.41 | -0.52 | -0.14 | 0.70 | 1.572 | 0.807 | 68.72 | 13.4 |
| 8.5 | 1.43 | 1.23 | 1.92 | 0.26 | 0.09 | -0.28 | 2.66 | 2.42 | 2.82 | -0.42 | 0.02 | 0.71 | 1.511 | 0.871 | 75.03 | 14.5 |
| 8.6 | 1.25 | 1.12 | 1.19 | 0.38 | -0.09 | -0.54 | 2.51 | 2.24 | 2.78 | -0.29 | 0.15 | 0.45 | 1.407 | 0.891 | 77.66 | 15.1 |
| 8.7 | 1.43 | 1.21 | 0.93 | 0.55 | -0.19 | -0.49 | 2.27 | 2.00 | 2.10 | -0.17 | -0.02 | 0.16 | 1.346 | 0.790 | 69.63 | 13.2 |
| 8.8 | 1.75 | 1.53 | 1.29 | 0.76 | -0.11 | -0.38 | 2.78 | 2.17 | 1.84 | 0.26 | -0.17 | 0.08 | 1.459 | 0.776 | 69.18 | 12.8 |
| 8.9 | 1.02 | 1.25 | 1.32 | 0.35 | 0.12 | -0.35 | 3.44 | 2.59 | 2.01 | 0.90 | -0.18 | 0.03 | 1.438 | 0.932 | 84.04 | 15.5 |
| 9.0 | 0.10 | 0.84 | 1.26 | -0.41 | 0.23 | -0.28 | 3.03 | 2.39 | 1.84 | 0.86 | 0.05 | -0.04 | 1.277 | 0.947 | 86.39 | 16.1 |
| 9.1 | -0.14 | 0.80 | 1.47 | -0.81 | 0.07 | -0.20 | 2.25 | 2.12 | 1.80 | 0.38 | 0.25 | -0.04 | 1.203 | 0.857 | 79.02 | 15.9 |
| 9.2 | 0.14 | 0.95 | 1.58 | -0.82 | -0.11 | -0.14 | 1.67 | 1.98 | 1.99 | -0.09 | 0.20 | -0.05 | 1.219 | 0.771 | 71.87 | 15.1 |
| 9.3 | 0.63 | 1.10 | 1.56 | -0.69 | -0.19 | -0.04 | 1.54 | 2.10 | 2.18 | -0.37 | 0.08 | 0.02 | 1.290 | 0.753 | 71.01 | 13.1 |
| 9.4 | 0.91 | 1.09 | 1.37 | -0.58 | -0.17 | -0.10 | 1.87 | 2.32 | 2.41 | -0.61 | -0.06 | 0.21 | 1.340 | 0.820 | 78.16 | 13.5 |
| 9.5 | 0.70 | 0.85 | 1.15 | -0.35 | -0.04 | -0.34 | 2.23 | 2.67 | 2.37 | -0.95 | -0.16 | 0.19 | 1.320 | 0.919 | 88.45 | 15.5 |
| 9.6 | 0.21 | 0.16 | 1.11 | 0.24 | 0.13 | -0.40 | 2.24 | 2.70 | 2.45 | -1.07 | -0.10 | -0.07 | 1.226 | 1.005 | 97.75 | 17.8 |
| 9.7 | -0.11 | -0.27 | 0.85 | 0.67 | 0.21 | -0.21 | 1.83 | 2.12 | 2.61 | -0.67 | 0.07 | -0.16 | 1.084 | 1.009 | 99.15 | 19.8 |
| 9.8 | -0.07 | -0.16 | 0.44 | 0.64 | 0.12 | -0.17 | 1.39 | 1.60 | 2.59 | -0.29 | 0.25 | -0.09 | 0.983 | 0.948 | 94.15 | 20.1 |
| 9.9 | 0.17 | 0.03 | 0.05 | 0.58 | -0.05 | -0.16 | 1.11 | 1.39 | 2.29 | -0.15 | 0.30 | -0.12 | 0.916 | 0.871 | 87.38 | 18.6 |
| 10.0 | 0.43 | 0.14 | 0.05 | 0.55 | -0.17 | -0.09 | 1.06 | 1.25 | 1.82 | 0.00 | 0.24 | -0.15 | 0.895 | 0.770 | 78.04 | 16.2 |
| 10.1 | 0.56 | 0.29 | 0.23 | 0.47 | -0.25 | -0.02 | 1.14 | 1.18 | 1.74 | 0.12 | 0.20 | -0.08 | 0.939 | 0.722 | 73.86 | 13.8 |
| 10.2 | 0.57 | 0.33 | 0.09 | 0.37 | -0.34 | -0.08 | 1.18 | 1.17 | 1.74 | 0.22 | 0.06 | -0.03 | 0.930 | 0.732 | 75.71 | 14.2 |
| 10.3 | 0.58 | 0.39 | 0.03 | 0.23 | -0.29 | -0.09 | 1.18 | 1.06 | 1.43 | 0.24 | -0.07 | -0.09 | 0.895 | 0.684 | 71.38 | 13.1 |
| 10.4 | 0.58 | 0.52 | 0.22 | 0.16 | -0.24 | -0.03 | 1.19 | 1.03 | 1.34 | 0.21 | -0.15 | -0.09 | 0.924 | 0.641 | 67.54 | 10.8 |
| 10.5 | 0.58 | 0.60 | 0.15 | 0.10 | -0.11 | 0.00 | 1.15 | 1.09 | 1.41 | 0.21 | -0.23 | -0.04 | 0.931 | 0.653 | 69.54 | 10.5 |
| 10.6 | 0.62 | 0.60 | 0.00 | 0.03 | 0.01 | -0.02 | 1.17 | 1.15 | 1.22 | 0.17 | -0.15 | 0.00 | 0.910 | 0.648 | 69.62 | 11.1 |
| 10.7 | 0.57 | 0.54 | 0.03 | 0.03 | 0.00 | -0.05 | 1.21 | 1.19 | 0.94 | 0.12 | -0.06 | 0.01 | 0.883 | 0.631 | 68.46 | 11.5 |
| 10.8 | 0.48 | 0.47 | 0.26 | 0.00 | -0.04 | -0.09 | 1.19 | 1.18 | 0.79 | 0.12 | -0.07 | -0.01 | 0.876 | 0.603 | 66.00 | 10.1 |
| 10.9 | 0.41 | 0.37 | 0.37 | -0.03 | -0.01 | -0.07 | 1.12 | 1.13 | 0.87 | 0.05 | -0.09 | -0.07 | 0.863 | 0.603 | 66.62 | 10.0 |
| 11.0 | 0.35 | 0.31 | 0.32 | 0.04 | 0.01 | -0.01 | 1.00 | 0.99 | 0.87 | 0.00 | -0.07 | -0.05 | 0.817 | 0.583 | 65.04 | 10.3 |
| 11.1 | 0.36 | 0.31 | 0.29 | 0.08 | 0.02 | -0.02 | 0.86 | 0.85 | 0.77 | 0.06 | -0.06 | -0.03 | 0.778 | 0.531 | 59.76 | 9.8 |
| 11.2 | 0.46 | 0.38 | 0.31 | 0.03 | 0.04 | -0.01 | 0.79 | 0.72 | 0.63 | 0.09 | -0.05 | 0.01 | 0.774 | 0.461 | 52.29 | 8.0 |
| 11.3 | 0.44 | 0.47 | 0.43 | 0.02 | 0.05 | -0.05 | 0.76 | 0.65 | 0.48 | 0.07 | -0.02 | 0.02 | 0.782 | 0.404 | 46.29 | 6.4 |
| 11.4 | 0.51 | 0.55 | 0.60 | 0.00 | 0.05 | -0.06 | 0.62 | 0.64 | 0.45 | 0.08 | 0.02 | -0.02 | 0.822 | 0.347 | 40.04 | 4.5 |
| 11.5 | 0.62 | 0.60 | 0.70 | -0.02 | 0.02 | -0.04 | 0.60 | 0.61 | 0.49 | 0.07 | 0.04 | -0.03 | 0.864 | 0.327 | 38.16 | 3.6 |
| 12.0 | 0.73 | 0.73 | 0.80 | 0.02 | -0.01 | -0.03 | 0.50 | 0.45 | 0.47 | 0.01 | -0.03 | 0.00 | 0.907 | 0.261 | 31.76 | 2.1 |
| 12.5 | 1.02 | 1.02 | 1.07 | 0.02 | 0.00 | -0.06 | 0.53 | 0.44 | 0.50 | -0.02 | -0.01 | 0.02 | 1.043 | 0.234 | 29.59 | 1.4 |
| 13.0 | 1.03 | 1.06 | 1.12 | 0.01 | -0.01 | 0.00 | 0.49 | 0.54 | 0.61 | -0.01 | 0.05 | -0.03 | 1.066 | 0.257 | 33.91 | 1.6 |
| 13.5 | 1.08 | 1.12 | 1.08 | 0.05 | -0.01 | -0.04 | 0.49 | 0.49 | 0.52 | -0.01 | 0.01 | -0.02 | 1.073 | 0.234 | 31.99 | 1.4 |
| 14.0 | 1.18 | 1.19 | 1.13 | 0.00 | -0.03 | -0.01 | 0.58 | 0.51 | 0.55 | -0.02 | 0.03 | 0.00 | 1.108 | 0.247 | 34.98 | 1.6 |
| 14.5 | 1.25 | 1.23 | 1.25 | 0.03 | -0.01 | -0.03 | 0.53 | 0.56 | 0.59 | 0.01 | 0.07 | 0.01 | 1.143 | 0.245 | 36.07 | 1.7 |
| 15.0 | 1.25 | 1.26 | 1.28 | 0.00 | -0.04 | 0.00 | 0.65 | 0.61 | 0.62 | 0.00 | 0.01 | 0.01 | 1.158 | 0.271 | 41.25 | 2.1 |
| 15.5 | 1.21 | 1.29 | 1.31 | 0.00 | -0.08 | 0.01 | 0.69 | 0.68 | 0.60 | 0.03 | 0.00 | 0.00 | 1.162 | 0.284 | 44.59 | 2.3 |
| 16.0 | 1.20 | 1.28 | 1.28 | 0.04 | -0.06 | -0.01 | 0.64 | 0.72 | 0.71 | 0.03 | -0.02 | 0.01 | 1.158 | 0.299 | 48.41 | 2.4 |
| 16.5 | 1.25 | 1.22 | 1.28 | 0.00 | -0.02 | -0.01 | 0.65 | 0.75 | 0.83 | 0.00 | -0.04 | 0.01 | 1.163 | 0.321 | 53.63 | 2.7 |
| 17.0 | 1.24 | 1.26 | 1.23 | 0.01 | -0.01 | -0.04 | 0.65 | 0.72 | 0.72 | -0.01 | -0.02 | -0.02 | 1.156 | 0.302 | 52.11 | 2.4 |
| 17.5 | 1.29 | 1.22 | 1.20 | 0.04 | -0.01 | 0.00 | 0.67 | 0.70 | 0.76 | 0.00 | -0.03 | 0.01 | 1.155 | 0.308 | 54.71 | 2.5 |
| 18.0 | 1.28 | 1.23 | 1.22 | 0.03 | -0.03 | -0.04 | 0.77 | 0.73 | 0.79 | 0.03 | -0.03 | 0.02 | 1.162 | 0.329 | 59.99 | 2.8 |
| 18.5 | 1.25 | 1.24 | 1.12 | 0.04 | -0.01 | -0.05 | 0.78 | 0.72 | 0.79 | 0.02 | 0.00 | -0.04 | 1.146 | 0.334 | 62.65 | 2.8 |
| 19.0 | 1.22 | 1.19 | 1.12 | 0.04 | -0.01 | -0.03 | 0.82 | 0.77 | 0.77 | 0.02 | -0.04 | 0.00 | 1.137 | 0.347 | 66.76 | 3.0 |
| 19.5 | 1.18 | 1.19 | 1.12 | -0.01 | 0.01 | -0.02 | 0.79 | 0.79 | 0.76 | 0.04 | 0.01 | -0.01 | 1.132 | 0.345 | 68.14 | 2.9 |
| 20.0 | 1.16 | 1.17 | 1.14 | 0.01 | 0.00 | -0.02 | 0.86 | 0.82 | 0.76 | 0.02 | -0.02 | -0.03 | 1.134 | 0.360 | 73.05 | 3.2 |
| 20.5 | 1.12 | 1.15 | 1.09 | 0.02 | -0.01 | -0.03 | 0.88 | 0.91 | 0.80 | 0.00 | -0.04 | -0.04 | 1.127 | 0.383 | 79.65 | 3.5 |
| 21.0 | 1.05 | 1.09 | 1.14 | 0.00 | -0.02 | -0.02 | 0.90 | 0.89 | 0.84 | 0.00 | -0.03 | -0.05 | 1.116 | 0.392 | 83.50 | 3.6 |
| 21.5 | 1.02 | 1.06 | 1.08 | -0.03 | 0.02 | 0.03 | 0.88 | 0.89 | 0.91 | 0.03 | -0.01 | -0.02 | 1.104 | 0.404 | 88.11 | 3.8 |
| 22.0 | 0.99 | 0.95 | 1.01 | -0.02 | 0.02 | 0.01 | 0.86 | 0.85 | 0.88 | 0.02 | -0.03 | -0.02 | 1.071 | 0.404 | 90.11 | 3.8 |
| 22.5 | 0.93 | 1.01 | 0.93 | 0.00 | 0.01 | 0.01 | 0.89 | 0.91 | 0.85 | 0.00 | 0.01 | -0.01 | 1.063 | 0.416 | 94.91 | 4.0 |
| 23.0 | 0.93 | 0.93 | 0.93 | -0.01 | 0.02 | 0.00 | 0.87 | 0.88 | 0.86 | 0.03 | -0.01 | 0.00 | 1.051 | 0.414 | 96.61 | 4.0 |
| 23.5 | 0.84 | 0.86 | 0.89 | -0.01 | 0.00 | 0.03 | 0.87 | 0.93 | 0.90 | 0.01 | 0.00 | -0.03 | 1.028 | 0.438 | 104.30 | 4.5 |
| 24.0 | 0.84 | 0.89 | 0.84 | -0.01 | 0.03 | 0.00 | 0.86 | 0.88 | 0.92 | -0.02 | -0.04 | -0.01 | 1.022 | 0.433 | 105.23 | 4.4 |
| 24.5 | 0.90 | 0.85 | 0.86 | -0.01 | -0.01 | 0.00 | 0.86 | 0.87 | 0.89 | -0.02 | 0.01 | 0.03 | 1.026 | 0.425 | 105.62 | 4.2 |
| 25.0 | 0.82 | 0.84 | 0.83 | 0.02 | 0.03 | -0.01 | 0.84 | 0.90 | 0.89 | -0.01 | 0.02 | 0.03 | 1.010 | 0.434 | 109.95 | 4.5 |

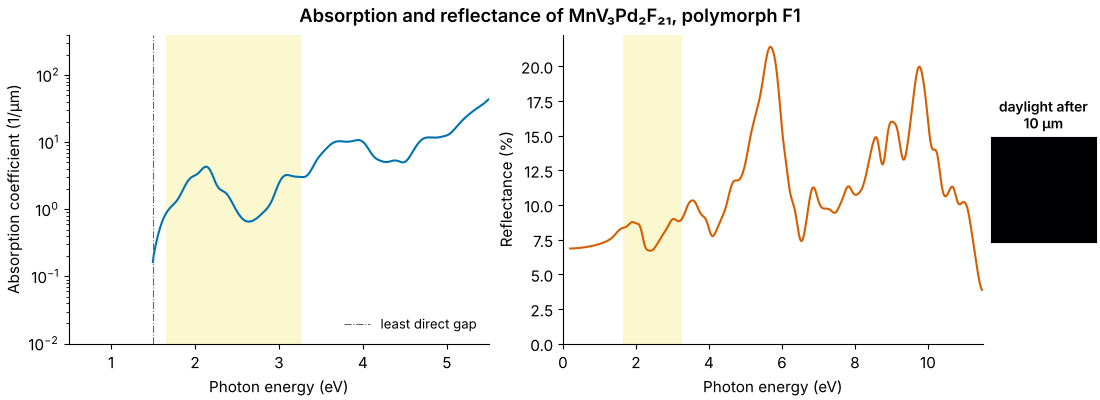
The absorption coefficient of the mean permittivity (left), and the reflectance face on as a mean over polarisations, smoothed by 0.05 eV (middle), moved up by 0.74 eV to HSE06's gap. Yellow marks the visible range. The square is the colour of daylight after 10 µm of the crystal, with no loss to reflection.

Daylight that has passed 10 µm of the crystal has the CIELAB coordinates L* 0, a* 0, b* -1, which is black. With no shift it has L* 1, a* 5, b* 1, which is black. Daylight and the eye are the CIE's standards, D65 and the observer of 1931.

These are the most prominent peaks of the mean ε₂ between bands below 11 eV, after smoothing by 0.1 eV. The shares are those of the transitions within 0.25 eV of each, by the shells on which they start and end.

| Energy (eV) | ε₂ | Largest shares |
| --- | --- | --- |
| 2.08 | 0.58 | Pd d → V d 63%, Pd d → F p 15% and F p → V d 12% |
| 3.76 | 0.97 | Pd d → V d 20%, Pd d → Pd d 20% and Pd d → F p 13% |
| 5.66 | 4.10 | F p → V d 64% and F p → F p 17% |
| 8.48 | 2.53 | F p → V d 48%, F p → F p 18% and F p → Mn d 11% |
| 9.54 | 2.36 | F p → V d 45%, F p → F p 17% and F p → Mn d 10% |

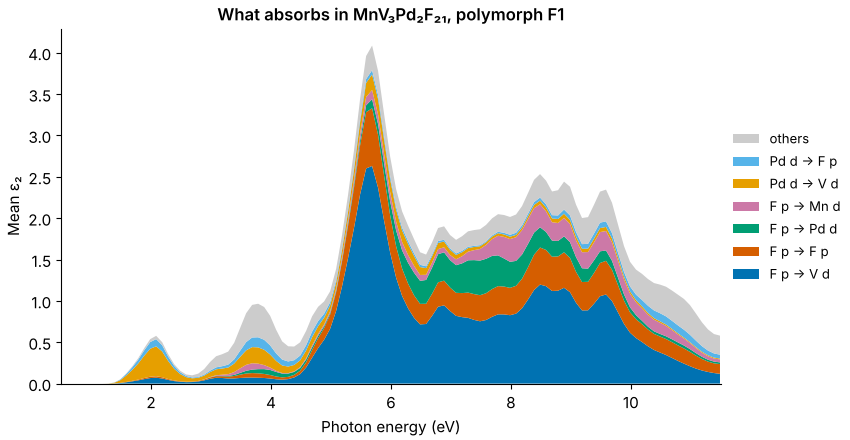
The mean ε₂, moved up by 0.74 eV to HSE06's gap, smoothed by 0.1 eV and split by the shells on which its transitions start and end. The shares are those at the coarser mesh's points, by the states' weights in the atoms' spheres.

#### Energy loss and films

A fast electron loses energy in proportion to −Im(1/ε), which peaks at a plasmon, where ε₁ passes through zero. A peak at which ε₁ stays far from zero comes from transitions between bands, and the main plasmon can lie above the range shown. Local fields, which are left out, move such peaks, and transitions above 30 eV count here only by their static part.

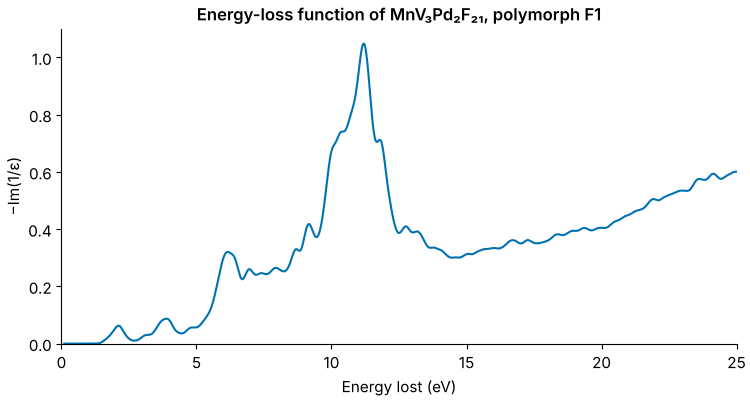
The loss function of the mean permittivity, as fast electrons would see it at small angles, moved up by 0.74 eV to HSE06's gap, smoothed by 0.1 eV.

| Peak (eV) | −Im(1/ε) | ε₁ there | ε₂ there |
| --- | --- | --- | --- |
| 11.20 | 1.05 | 0.39 | 0.71 |

A free-standing film of thickness d passes the share |(1 − r²) e^(iδ) / (1 − r² e^(2iδ))|² of the light, with r = (√ε − 1)/(√ε + 1) and δ = 2π √ε d/λ. The table gives it in %, for the mean permittivity.

| Wavelength (nm) | 50 nm | 200 nm | 1000 nm |
| --- | --- | --- | --- |
| 193 | 14.3 | 0.0 | 0.0 |
| 248 | 45.4 | 6.0 | 0.0 |
| 355 | 51.9 | 22.9 | 0.1 |
| 405 | 61.6 | 46.7 | 3.6 |
| 486 | 76.1 | 66.8 | 42.9 |
| 589 | 64.5 | 37.3 | 1.3 |
| 656 | 69.9 | 55.8 | 7.8 |
| 1064 | 92.3 | 78.9 | 83.3 |
| 1550 | 96.3 | 76.0 | 88.1 |
| 2500 | 98.6 | 84.5 | 78.8 |

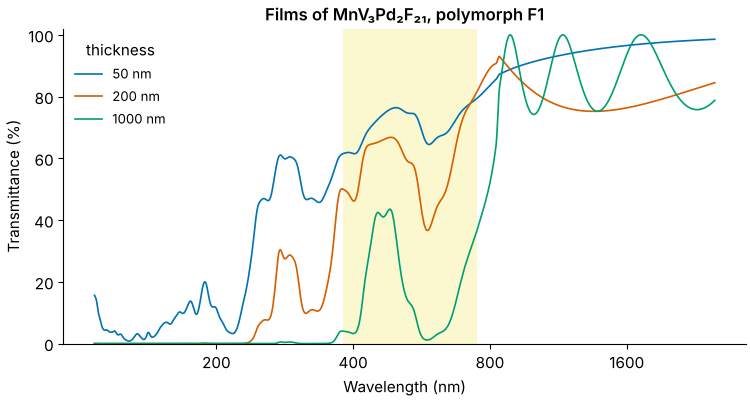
The transmittance of free-standing films of fine grains, with their interference fringes, moved up by 0.74 eV to HSE06's gap. Yellow marks the visible range.

#### Refractive index

Under the gap the principal indices are the roots of the tensor's eigenvalues, and the birefringence is the greatest less the least. The lattice's part, which lowers the index in the infrared, is left out.

| Wavelength (nm) | Least | Middle | Greatest | Mean | Birefringence |
| --- | --- | --- | --- | --- | --- |
| 1064 | 1.684 | 1.733 | 1.811 | 1.743 | 0.128 |
| 1550 | 1.670 | 1.718 | 1.777 | 1.722 | 0.107 |
| 2500 | 1.664 | 1.712 | 1.763 | 1.713 | 0.099 |
| 5000 | 1.661 | 1.709 | 1.757 | 1.709 | 0.096 |

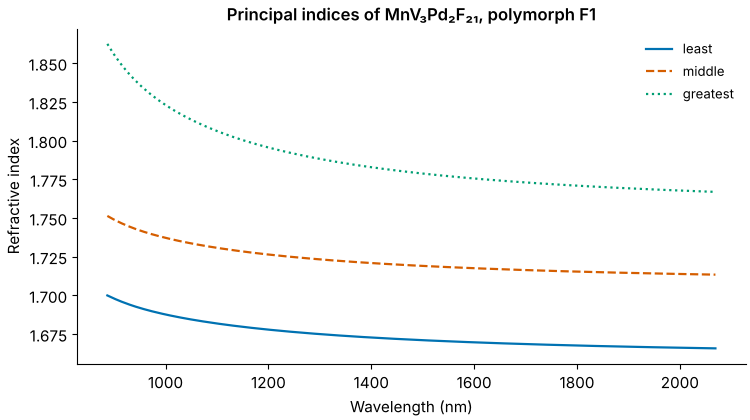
The three principal refractive indices where the crystal doesn't absorb by direct transitions, moved up by 0.74 eV to HSE06's gap. The lattice's part is left out.

Up to 1.12 eV the mean permittivity fits Sellmeier's form n² = 2.5403 + 0.3780 λ²/(λ² − 0.27296), with λ in µm, and misses by 1.0e-04 as a root mean square. From it come the group index, n − λ dn/dλ, and the dispersion of the group velocity, λ³/(2πc²) d²n/dλ². The lattice's part, which turns the dispersion negative in the infrared, is left out.

| Wavelength (nm) | Index | Group index | Dispersion (fs²/mm) |
| --- | --- | --- | --- |
| 1550 | 1.722 | 1.754 | 304 |
| 2500 | 1.713 | 1.724 | 148 |

#### As a solar absorber

A film of thickness d with a mirror behind it absorbs the share 1 − exp(−2αd) of each energy in the standard spectrum AM1.5G (ASTM G173, 1000 W/m²), which gives its short-circuit current J. Its dark current is taken as the emission of a perfect absorber with its gap of 1.4762 eV, without spin–orbit coupling, at 300 K: J₀ = 2πq (kT)³ (x² + 2x + 2) exp(−x)/(h³c²) = 1.47e-19 mA/cm², with q the electron's charge and x the gap over kT. So a weak edge lowers the current, and isn't allowed to raise the open-circuit voltage, V = kT ln(J/J₀ + 1)/q. The efficiency is the greatest power on the diode's curve, J × V × the fill factor, over the sunlight's. All the sunlight above the gap would give 29.8 mA/cm² and 32.4%, which is Shockley and Queisser's limit. Defects, reflection and transport are left out.

| Thickness (nm) | J (mA/cm²) | Share of the light above the gap (%) | V (V) | Fill factor | Efficiency (%) |
| --- | --- | --- | --- | --- | --- |
| 50 | 4.83 | 16 | 1.162 | 0.895 | 5.0 |
| 100 | 8.50 | 28 | 1.176 | 0.896 | 9.0 |
| 200 | 13.65 | 46 | 1.189 | 0.897 | 14.6 |
| 500 | 21.12 | 71 | 1.200 | 0.898 | 22.7 |
| 1000 | 25.40 | 85 | 1.205 | 0.898 | 27.5 |
| 2000 | 27.82 | 93 | 1.207 | 0.898 | 30.1 |
| 5000 | 28.88 | 97 | 1.208 | 0.898 | 31.3 |

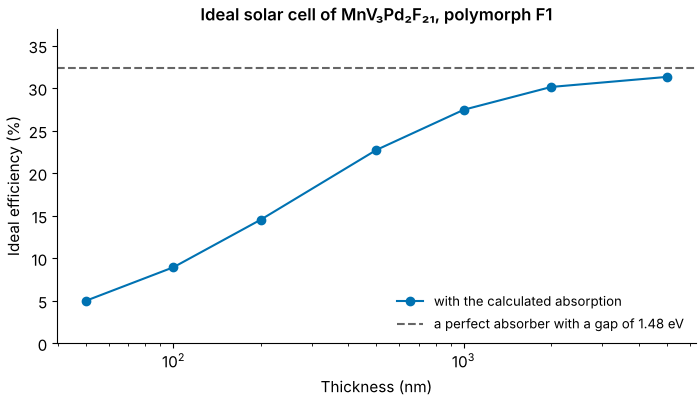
An ideal solar cell's efficiency against the film's thickness, with two passes of the light and a perfect absorber's dark current.

#### Error bars

Each value was found again from the coarser mesh's spectrum, and its error bar is the size of the change. That covers the sampling of the Brillouin zone alone, and not along a₃, where both meshes have the same count. The last column has each value with r²SCAN+rVV10+U's own gap. Neither covers excitons, local fields or the lattice's motion.

|  | Finer mesh | Coarser mesh | ± | With no shift |
| --- | --- | --- | --- | --- |
| Mean electronic permittivity after the shift | 2.918 | 2.911 | 0.007 | 3.184 |
| Least principal permittivity | 2.757 | 2.748 | 0.008 | 2.966 |
| Greatest principal permittivity | 3.082 | 3.080 | 0.002 | 3.433 |
| Mean index at 1064 nm | 1.7426 | 1.7402 | 0.0023 | – |
| Birefringence at 1064 nm without local fields | 0.1276 | 0.1306 | 0.0030 | – |
| Energy at which absorption first reaches 1 per µm (eV) | 1.688 | 1.678 | 0.010 | 1.097 |
| Absorption 0.5 eV above the least direct gap (1/µm) | 3.20 | 3.18 | 0.02 | 1.98 |
| Absorption 1 eV above the least direct gap (1/µm) | 0.94 | 0.53 | 0.41 | 0.65 |
| Ideal solar efficiency of a 500 nm film (%) | 22.74 | 22.13 | 0.61 | 15.47 |
| Ideal solar efficiency of a 2 µm film (%) | 30.15 | 30.09 | 0.05 | 22.14 |
| Solar limit of a perfect absorber with the same gap (%) | 32.38 | 32.38 | 0.00 | 24.79 |
| Reflectance at 589 nm (%) | 8.68 | 8.81 | 0.13 | 8.70 |

#### Limits

HSE06's gap rests on a 1×1×1 mesh alone and has no error bar, because on the other mesh its spins ended in another state.

The shift rests on HSE06. Another hybrid can give another gap, which the error bars don't cover.

Local fields differ between the axes, so they can change the birefringence by far more than its error bar here. A self-consistent response to a field includes them, and this spectrum doesn't.

Gaussians at a few k-points give the absorption just above the edge as separate bumps, and what they spill under the least direct gap is cut from ε₂ but kept in ε₁. So the onset and any thin film's efficiency are rough.

Transitions within an open shell (d–d or f–f), which are weak but can set a crystal's colour, aren't described by independent electrons. Nor are the multiplets and the pull of a hole left in such a shell, so an edge that starts on one is rough.

Not in the ±: the gap's change with spin–orbit coupling is uncertain, as the run without the coupling that it is measured from ended in another spin state, with a net moment of 12 μB, against the spectrum's 10.

Not in the loss function: the higher bands that are left out lower its peak, often by over 10% in height, and can make another peak the highest. They also raise the permittivity, by up to about 8% in other structures.

The spins of F1-2 were only started parallel. Atoms that began with no moment ended with opposed ones (μB): V −0.75.
